# Simulated properties of K5Mn5Se3Br9, polymorph S57

The nominal charges in K5Mn5Se3Br9 are K +1, Mn +2, Se -2 and Br -1. A structure search gave the polymorphs and their orderings their names. “The learned potential” is the interatomic potential of that search. Our DFT code, like VASP, is a plane-wave DFT code. r²SCAN+EpsX is a hybrid whose share of exact exchange is set by the crystal's calculated ε∞. These logs supplement a report on the compound, whose other calculations supply the inputs that aren't derived here.

S57, an ordered state, as relaxed in r²SCAN+rVV10 with no U, in fractional coordinates:
P1; a 4.205, b 10.136, c 15.977, α 76.9, β 87.4, γ 81.2
K 0.628 0.617 0.669
K 0.694 0.310 0.237
K 0.769 0.100 0.022
K 0.859 0.097 0.732
K 0.606 0.760 0.335
Mn 0.170 0.690 0.108
Mn 0.097 0.493 0.933
Mn 0.310 0.271 0.532
Mn 0.541 0.782 0.879
Mn 0.004 0.973 0.499
Se 0.700 0.643 0.029
Se 0.078 0.717 0.808
Se 0.471 0.017 0.581
Br 0.241 0.358 0.667
Br 0.780 0.373 0.451
Br 0.181 0.066 0.347
Br 0.669 0.383 0.870
Br 0.146 0.549 0.260
Br 0.348 0.029 0.885
Br 0.251 0.905 0.153
Br 0.092 0.718 0.501
Br 0.209 0.308 0.078
K has 6 to 8 Se/Br at 3.11–3.93 Å (uncounted ones from 3.92); Mn has 4 or 5 Se/Br at 2.50–2.74 Å.
By those neighbours, the K polyhedra share corners, edges and faces with one another and form a three-dimensional network; the Mn polyhedra share corners and edges with one another and form chains. All the bonds between cations and anions together form a three-dimensional network.

A calculation below may use another cell or other axes, or relax the structure again.

## Magnetism of K5Mn5Se3Br9, polymorph S57

These runs look for the magnetic ground state. They fix a Hubbard U, try several fillings of the open shells, and go on to compare spin orders where there are any to compare.

Starting structure, polymorph S57, as r²SCAN+rVV10 relaxed it
atoms  volume (Å³ an atom)
22     29.789

Our DFT code, linear response in r²SCAN+U, polymorph S57, in a first state, with U in = Mn 4.0 eV, cell repeated 2×1×1
Crystal: 44 atoms, lattice volume = 1310.725 Å³
Mn (atom 5 and its equivalents): n₀ = 5.2048, χ₀ = -0.0602 eV⁻¹, χ = -0.0510 eV⁻¹, U = 3.005 eV
Mn (atom 6 and its equivalents): n₀ = 5.1963, χ₀ = -0.0555 eV⁻¹, χ = -0.0483 eV⁻¹, U = 2.681 eV
Mn (atom 7 and its equivalents): n₀ = 5.2123, χ₀ = -0.0611 eV⁻¹, χ = -0.0518 eV⁻¹, U = 2.937 eV
Mn (atom 8 and its equivalents): n₀ = 5.2190, χ₀ = -0.0664 eV⁻¹, χ = -0.0551 eV⁻¹, U = 3.089 eV
Mn (atom 9 and its equivalents): n₀ = 5.2050, χ₀ = -0.0601 eV⁻¹, χ = -0.0511 eV⁻¹, U = 2.937 eV

Our DFT code, linear response in r²SCAN+U, polymorph S57, in the lowest state of the search below, with U in = Mn 2.93 eV, cell repeated 2×1×1
Crystal: 44 atoms, lattice volume = 1310.725 Å³
Mn (atom 5 and its equivalents): n₀ = 5.2296, χ₀ = -0.0712 eV⁻¹, χ = -0.0583 eV⁻¹, U = 3.117 eV
Mn (atom 6 and its equivalents): n₀ = 5.2197, χ₀ = -0.0653 eV⁻¹, χ = -0.0551 eV⁻¹, U = 2.820 eV
Mn (atom 7 and its equivalents): n₀ = 5.2382, χ₀ = -0.0722 eV⁻¹, χ = -0.0591 eV⁻¹, U = 3.053 eV
Mn (atom 8 and its equivalents): n₀ = 5.2460, χ₀ = -0.0788 eV⁻¹, χ = -0.0630 eV⁻¹, U = 3.187 eV
Mn (atom 9 and its equivalents): n₀ = 5.2303, χ₀ = -0.0712 eV⁻¹, χ = -0.0585 eV⁻¹, U = 3.053 eV

U by element, polymorph S57. The U used comes from the state before the last search, as the mean over that element's sites, and the last column is how far it moves when recalculated in that search's lowest state
element  U used (eV)  from             change (eV)
Mn       2.93         linear response  0.12

Occupation-matrix control in r²SCAN+U, polymorph S57, Mn with 5 electrons: 5 of 5 starts converged (the shell has 1 high-spin filling), and the lowest 5 are listed
start                        above lowest (eV an ion)  gap (eV)  moments (μB)
↑ z2 xz yz x2-y2 xy, ↓ none  0.0000                    2.37      Mn |m| 4.45 to 4.55
↑ z2 xz yz x2-y2, ↓ z2       0.0000                    2.37      Mn |m| 4.45 to 4.55
↑ z2 xz yz x2-y2, ↓ x2-y2    1.1591                    1.31      Mn |m| 2.78 to 4.52
↑ z2 xz x2-y2, ↓ z2 x2-y2    2.4349                    2.35      Mn |m| 0.89 to 0.98
↑ z2 yz x2-y2, ↓ z2 x2-y2    2.4364                    2.36      Mn |m| 0.91 to 0.94

Our DFT code, U-ramping in r²SCAN+U, polymorph S57 (some columns)
ramp step   1: up U = 0.0000 eV  F+E_penalty+E_count = -68833.97343432 eV  (n_scf = 22, accepted)
ramp step   2: up U = 0.2500 eV  F+E_penalty+E_count = -68833.76397944 eV  (n_scf = 11, accepted)
ramp step   3: up U = 0.5000 eV  F+E_penalty+E_count = -68833.55969977 eV  (n_scf = 11, accepted)
ramp step   4: up U = 1.0000 eV  F+E_penalty+E_count = -68833.16618755 eV  (n_scf = 12, accepted)
ramp step   5: up U = 1.5000 eV  F+E_penalty+E_count = -68832.79195982 eV  (n_scf = 12, accepted)
ramp step   6: up U = 2.2500 eV  F+E_penalty+E_count = -68832.26479176 eV  (n_scf = 12, accepted)
ramp step   7: up U = 2.9300 eV  F+E_penalty+E_count = -68831.82007396 eV  (n_scf = 12, accepted)

The routes to the ground state at that U, polymorph S57. Each is named for its start, which the run is free to leave. The fillings tried have the nominal charge's count of electrons, or one within an electron of it. Where none of them beat the state that the search began with, an element's lowest filling is that state's
route                          E (eV)        gap (eV)  moments (μB)
lowest of all                  -68831.93356  2.725     Mn +4.45,+4.53,+4.43,-4.43,-4.46
each element's lowest filling  -68831.82007  2.374     Mn +4.47,+4.55,+4.45,+4.45,+4.47
Our code's search              -68831.93356  2.725     Mn +4.45,+4.53,+4.43,-4.43,-4.46
U-ramping                      -68831.82007  2.374     Mn +4.47,+4.55,+4.45,+4.45,+4.47

Unlike fillings after relaxation of the cell and atoms in r²SCAN+U+D4, polymorph S57. The spin orders are calculated on filling 1
state      atoms  volume (Å³ an atom)  space group  E (eV)        gap (eV)  moments (μB)
filling 1  22     30.754               P1           -68833.72234  2.316     Mn +4.50,+4.58,+4.48,+4.49,+4.51
filling 2  22     30.159               P1           -68827.89327  1.244     Mn +2.80,+4.55,+4.47,+2.81,+2.80

The same in HSE06+D4, polymorph S57
state      E (eV)        gap (eV)  moments (μB)
filling 1  -68696.00886  2.763     Mn +4.47,+4.55,+4.45,+4.45,+4.48
filling 2  -68690.56071  1.586     Mn +2.78,+4.52,+4.44,+2.80,+2.79

The primitive cell to which the supercells and wavevectors below refer, and its spins, polymorph S57
a =   4.2181   0.0038   0.0011  (Å; length 4.218)
b =   1.5841  10.1981   0.0205  (Å; length 10.320)
c =   0.6601   3.5519  15.7381  (Å; length 16.147)
element  fractional position   moment (μB)
Mn       0.1667 0.6892 0.1072  +4.50
Mn       0.1024 0.4932 0.9329  +4.58
Mn       0.3140 0.2724 0.5311  +4.48
Mn       0.5469 0.7832 0.8775  +4.49
Mn       0.0025 0.9728 0.5000  +4.51

Collinear spin orders in r²SCAN+U, polymorph S57: the lowest 14 of 56, each against parallel spins in its own supercell (rows of the matrix on the primitive cell)
supercell    spins       above parallel (meV a primitive cell)  gap (eV)
101/010/002  uuuudddddu  -100.410                               2.98
200/010/001  ududdduduu  -100.316                               2.98
101/011/002  uuuuuddddd  -100.205                               2.95
110/020/001  uddddduuuu  -100.113                               2.95
200/010/001  uddduduuud  -99.994                                2.97
110/020/001  ududududud  -99.909                                2.94
101/011/002  uududddudu  -99.815                                2.94
101/011/002  uddudduudu  -97.103                                3.11
200/010/001  uuuddddduu  -97.075                                3.10
101/011/002  uduuududdd  -97.012                                3.10
200/010/001  uuddudduud  -96.492                                3.10
101/011/002  uuududddud  -92.833                                2.98
200/010/001  uduudduddu  -92.607                                2.99
101/011/002  uuddddduuu  -92.475                                2.96

The order that is called the lowest from here on, polymorph S57
uuuudddddu in 101/010/002

Heisenberg fit, E = −Σ J s·s′ over pairs of unit spins within 7.75 Å, polymorph S57: 56 orders, rms energy 79.251 meV, rms miss of an order that is left out 0.238 meV
pair   distance (Å)  pairs a cell  J (meV)         error (meV)
Mn–Mn  3.47–3.47     1             -8.402          0.382
Mn–Mn  3.68–3.70     2             -9.662          0.266
Mn–Mn  3.86–3.86     1             -3.439          0.027
Mn–Mn  3.95–3.95     1             -8.289          0.211
Mn–Mn  4.01–4.01     1             -4.159          0.516
Mn–Mn  4.22–4.22     5             -3.934          0.005
Mn–Mn  4.46–4.46     1             -4.668          0.504
Mn–Mn  5.17–5.17     1             -1.799          0.903
Mn–Mn  6.21–6.21     1             not determined
Mn–Mn  6.28–6.28     1             -0.098          0.027
Mn–Mn  6.38–6.38     1             -0.064          0.027
Mn–Mn  6.63–6.63     1             -0.020          0.026
Mn–Mn  6.78–6.78     1             1.417           0.266
Mn–Mn  6.83–6.83     1             not determined
Mn–Mn  6.85–6.85     1             not determined
Mn–Mn  7.05–7.05     1             0.012           0.028
Mn–Mn  7.13–7.13     1             not determined
Mn–Mn  7.21–7.21     1             0.044           0.026
Mn–Mn  7.32–7.32     1             0.033           0.026
Mn–Mn  7.36–7.36     1             not determined
Mn–Mn  7.52–7.53     2             -0.033          0.018
Mn–Mn  7.58–7.59     1             -0.013          0.026
Mn–Mn  7.62–7.62     1             -0.034          0.026
Mn–Mn  7.73–7.73     1             not determined

Our DFT code, HSE06, polymorph S57, the lowest order, run in supercell 101/010/002
Crystal: 44 atoms, lattice volume = 1353.183 Å³
Magnetization: 0.0000 μB (231.0000 up, 231.0000 down)
Absolute magnetization: 49.2697 μB (∫|ρ↑−ρ↓|, with the PAW one-centre terms)
E sigma→0 (E₀):  -137383.857739 eV

Our DFT code, HSE06, polymorph S57, a rival (uuddu in 100/010/001), run in supercell 101/010/002
Crystal: 44 atoms, lattice volume = 1353.183 Å³
Magnetization: 10.0000 μB (236.0000 up, 226.0000 down)
Absolute magnetization: 49.5282 μB (∫|ρ↑−ρ↓|, with the PAW one-centre terms)
E sigma→0 (E₀):  -137383.799611 eV

Classical Monte Carlo on the fitted couplings, without anisotropy, polymorph S57. Those that aren't determined keep the damped fit's own values. The order parameter m is the root of the spins' share in their strongest wavevector, and the other columns are the largest cell's. χ is from the net moment's mean square with nothing subtracted, so in a cell with a net moment it grows with the cell
T (K)  m, 400 spins  m, 1680 spins  m, 4320 spins  C (k_B a spin)  χ (μB/T a spin)  net moment / saturation  wavevector
2      0.389         0.285          0.186          1.11            0.027            0.002                    0.5 0.125 0.333
3.88   0.412         0.264          0.177          1.00            0.0304           0.002                    0.5 0.375 0.667
5      0.369         0.240          0.171          1.13            0.0262           0.002                    0.5 0.375 0.167
6.37   0.361         0.232          0.158          1.17            0.0311           0.003                    0.5 0.5 0.333

Peaks in that Monte Carlo, polymorph S57
spins  peak of m's variance (K)  maximum of smoothed C (K)  its height (k_B a spin)
400    3.92                      10.5                       1.10
1680   3.94                      7.88                       1.15
4320   2.72                      12.1                       1.16
peak of m's variance for 8 sets of couplings drawn from the fit's errors, each cooled through half as many temperatures, 400 spins (K): 3.64, 3.56, 4.77, 4.92, 3.57, 3.61, 3.62, 3.34
their standard deviation (K): 0.6
m at the lowest temperature (2 K), from the smallest cell to the largest: 0.389, 0.285, 0.186
the largest cell's strongest wavevector at the 1 temperatures below the peak: 0.5 0.125 0.333 at 1
its highest m there: 0.186, too low to establish an order with one wavevector

The lowest order after its own relaxation in r²SCAN+U+D4, polymorph S57. A supercell has its own k-mesh, so this energy doesn't compare with the primitive cell's
state         atoms  volume (Å³ an atom)  space group  E (eV)         gap (eV)  moments (μB)
lowest order  44     30.632               P1           -137667.66962  3.001     Mn |m| 4.44 to 4.56



Our DFT code, the lowest of the runs with spin–orbit coupling, polymorph S57. Fully relativistic potentials give this energy a zero of its own
Magnetization: |M| = 0.0000 μB,  M = (-0.0000, +0.0000, +0.0000) μB
E sigma→0 (E₀):  -137566.522870 eV
--- Hubbard shell moments (per corrected site; Tr N in electrons; μ in μ_B) ---
  shell 0 (Mn): Tr N=5.2349  μ_S=(+4.4827, -1.2584, +0.8072)  μ_L=(+0.0070, -0.0031, +0.0015)  μ=(+4.4897, -1.2616, +0.8087)
  shell 1 (Mn): Tr N=5.2180  μ_S=(+4.5096, -1.2659, +0.8119)  μ_L=(+0.0073, -0.0016, +0.0008)  μ=(+4.5168, -1.2674, +0.8128)
  shell 2 (Mn): Tr N=5.2371  μ_S=(+4.4854, -1.2589, +0.8075)  μ_L=(+0.0087, -0.0012, +0.0015)  μ=(+4.4941, -1.2601, +0.8091)
  shell 3 (Mn): Tr N=5.2538  μ_S=(+4.4603, -1.2518, +0.8028)  μ_L=(+0.0066, -0.0014, +0.0012)  μ=(+4.4669, -1.2532, +0.8041)
  shell 4 (Mn): Tr N=5.2325  μ_S=(-4.4879, +1.2599, -0.8080)  μ_L=(-0.0071, +0.0029, -0.0020)  μ=(-4.4950, +1.2628, -0.8101)
  (the other shells' lines are left out)

Our DFT code, high-frequency dielectric tensor by linear response in HSE06, polymorph S57, and the hybrid's share of exact exchange
  3.364   -0.028   -0.021
 -0.028    3.207    0.009
 -0.021    0.009    3.193
3 / trace = 3 / 9.764 = 0.307
Our DFT code warned that the k-mesh looks too coarse for this response.

On the structure relaxed in r2SCAN+EpsX+D4, polymorph S57 (44 atoms, P1, 30.175 Å³ an atom). The gaps are between the points of a coarse k-mesh, and so are upper limits
method and order                E (eV)         gap (eV)  net moment (μB)  moments (μB)
r2SCAN+EpsX+D4, lowest order    -137647.64517  4.844     0.0              Mn |m| 4.46 to 4.57
r2SCAN+EpsX+D4, parallel spins  -137647.3503   4.168     50.0             Mn |m| 4.49 to 4.58
HSE06+D4, lowest order          -137392.68981  3.412     0.0              Mn |m| 4.38 to 4.51

The lowest order's own cell after that relaxation, and its moments over 0.3 μB, polymorph S57
a =   8.3617   0.0052  -0.0006  (Å; length 8.362)
b =  -1.5673 -10.1448  -0.0093  (Å; length 10.265)
c =   3.5326  -3.5145 -15.6566  (Å; length 16.430)
element  fractional position   moment (μB)
Mn       0.1368 0.3115 0.8929  +4.50
Mn       0.5134 0.5047 0.0673  +4.57
Mn       0.4218 0.7283 0.4695  +4.48
Mn       0.7142 0.2195 0.1216  +4.46
Mn       0.2541 0.0265 0.4996  -4.50
Mn       0.6368 0.3115 0.8929  -4.50
Mn       0.0134 0.5047 0.0673  -4.57
Mn       0.9217 0.7283 0.4695  -4.48
Mn       0.2142 0.2195 0.1216  -4.46
Mn       0.7541 0.0265 0.4996  +4.50

### Limits

An order is the lowest only among the collinear ones that were tried, and on the one state of the open shells that they started from. Any temperature is for classical spins with fitted couplings. For an open f shell that isn't half filled, those leave out the shell's large anisotropy, and the temperature is no prediction.

## Charges and bonding of K5Mn5Se3Br9 in polymorph S57

It is one ordered structure, in space group P1.

Bader's analysis divides space at the surfaces across which the electron density has no gradient, so that each nucleus has a basin. The basins were found in the density of all electrons, rebuilt from the projector-augmented waves, with the weights of Yu and Trinkle in critic2. The smooth valence density was then added up in them, since a grid can't resolve the cusps at the nuclei.

The cell has 22 atoms, and these vectors in Å, which fix the axes x, y and z and all fractional coordinates: a₁ = (4.2048, -0.0050, 0.0099); a₂ = (1.5581, 10.0158, 0.0361); a₃ = (0.6837, 3.5074, 15.5717). The density is that of r²SCAN+rVV10 in VASP at 600 eV, on a 6×3×2 mesh of k-points, and is tabulated on a grid of 72×180×270 points. A Hubbard U − J of 1.6 eV on the d shell of Mn is added, as calculated in VASP for this composition, chosen within the range tried to match HSE06's moment, and the structure is kept as it was relaxed, without a U and with the relaxation's own spins. The spins are in the lowest collinear order that was found for a cell of 22 atoms, with opposed sublattices.

```
       N       E                     dE             d eps       ncg     rms          rms(c)
DAV:   1     0.401574523955E+04    0.40157E+04   -0.87509E+04 11224   0.183E+03
DAV:   2     0.617272209187E+03   -0.33985E+04   -0.32997E+04 18492   0.115E+03
DAV:   3    -0.195652233203E+03   -0.81292E+03   -0.77420E+03 19692   0.670E+02
DAV:   4    -0.345753290680E+03   -0.15010E+03   -0.14477E+03 19840   0.362E+02
DAV:   5    -0.372755168853E+03   -0.27002E+02   -0.26118E+02 19840   0.126E+02
DAV:   6    -0.380177368939E+03   -0.74222E+01   -0.71446E+01 19840   0.457E+01    0.486E+01
DAV:   7    -0.306503282128E+03    0.73674E+02   -0.17612E+02 17456   0.123E+02    0.142E+01
DAV:   8    -0.309324791635E+03   -0.28215E+01   -0.33246E+01 19840   0.453E+01    0.876E+00
DAV:   9    -0.309780819752E+03   -0.45603E+00   -0.14105E+01 19080   0.342E+01    0.481E+00
DAV:  10    -0.310039334866E+03   -0.25852E+00   -0.43171E+00 18912   0.145E+01    0.332E+00
DAV:  11    -0.310077640113E+03   -0.38305E-01   -0.15308E+00 17168   0.213E+01    0.125E+00
DAV:  12    -0.310117302224E+03   -0.39662E-01   -0.31155E-01 19464   0.451E+00    0.823E-01
DAV:  13    -0.310122698322E+03   -0.53961E-02   -0.10398E-01 19208   0.378E+00    0.485E-01
DAV:  14    -0.310126073534E+03   -0.33752E-02   -0.30299E-02 18892   0.163E+00    0.337E-01
DAV:  15    -0.310126044621E+03    0.28913E-04   -0.12473E-02 19160   0.134E+00    0.137E-01
DAV:  16    -0.310125911138E+03    0.13348E-03   -0.47148E-03 19332   0.598E-01    0.914E-02
DAV:  17    -0.310125271176E+03    0.63996E-03   -0.16298E-03 18568   0.446E-01    0.692E-02
DAV:  18    -0.310125092218E+03    0.17896E-03   -0.12165E-03 18300   0.284E-01    0.589E-02
DAV:  19    -0.310125063459E+03    0.28759E-04   -0.32869E-04 16480   0.172E-01    0.378E-02
DAV:  20    -0.310124979937E+03    0.83521E-04   -0.15137E-04 14568   0.265E-01    0.189E-02
DAV:  21    -0.310124981833E+03   -0.18956E-05   -0.27659E-04 14872   0.184E-01    0.164E-02
DAV:  22    -0.310124986875E+03   -0.50415E-05   -0.11748E-04 14532   0.910E-02    0.982E-03
DAV:  23    -0.310124985031E+03    0.18435E-05   -0.61757E-06  8360   0.543E-02
   1 F= -.31012499E+03 E0= -.31012499E+03  d E =-.852680E-71  mag=     5.0001
```

This is critic2's table, with the atoms in order of atomic number. Volumes are in bohr³, each of 0.14818 Å³. The last column has the valence electrons in each basin, and the columns cp, ncp and mult, which label the sites, aren't used. Nor are Pop and Lap, the sums of the whole density and its Laplacian, which the cusps spoil.

```
* Integrated atomic properties
# Integrable properties 1 to 4
# Id   cp   ncp   Name  Z   mult     Volume            Pop             Lap          electrons
  1    1    1      K    19  --   1.49345163E+02  1.80611000E+01 -3.02365328E-01  8.15390105E+00
  2    2    2      K    19  --   1.50485916E+02  1.85050859E+01 -1.16685328E+00  8.15122899E+00
  3    3    3      K    19  --   1.39446986E+02  1.84547372E+01  2.02935266E-01  8.16966466E+00
  4    4    4      K    19  --   1.42757119E+02  1.78780758E+01 -6.73623097E-01  8.16978858E+00
  5    5    5      K    19  --   1.53332998E+02  1.77684901E+01 -2.67566059E-02  8.14317672E+00
  6    6    6      Mn   25  --   1.03185751E+02  2.44484471E+01  7.88346106E-02  1.37791506E+01
  7    7    7      Mn   25  --   9.12836182E+01  2.49129226E+01 -1.15902468E-02  1.37206211E+01
  8    8    8      Mn   25  --   1.00333697E+02  2.30449433E+01 -1.93197177E-01  1.37604488E+01
  9    9    9      Mn   25  --   1.01642511E+02  2.43891524E+01 -3.81628132E-01  1.38354453E+01
  10   10   10     Mn   25  --   1.02405331E+02  2.42309015E+01 -5.52744002E-01  1.37780664E+01
  11   11   11     Se   34  --   2.36319782E+02  3.42521915E+01 -3.15216476E-01  7.19526444E+00
  12   12   12     Se   34  --   2.62990830E+02  3.48494567E+01 -8.14428841E-01  7.21868790E+00
  13   13   13     Se   34  --   2.66317562E+02  5.32006909E+01 -2.20276239E+00  7.20633991E+00
  14   14   14     Br   35  --   2.64372539E+02  3.45616017E+01 -1.91663663E-01  7.73823187E+00
  15   15   15     Br   35  --   2.64357224E+02  3.59180653E+01  7.11391644E-01  7.70052506E+00
  16   16   16     Br   35  --   2.92859952E+02  3.52774477E+01 -3.88443978E-01  7.75949744E+00
  17   17   17     Br   35  --   2.49153131E+02  4.08921966E+01  1.11529517E+00  7.72741451E+00
  18   18   18     Br   35  --   2.64051845E+02  3.45701695E+01 -9.47225671E-01  7.75281392E+00
  19   19   19     Br   35  --   2.62626033E+02  4.00452184E+01  9.36320299E-01  7.75808839E+00
  20   20   20     Br   35  --   2.81897172E+02  4.05261129E+01  1.68106551E+00  7.75191910E+00
  21   21   21     Br   35  --   2.81541372E+02  3.52924373E+01  3.15381821E+00  7.76009726E+00
  22   22   22     Br   35  --   2.61898163E+02  3.50923748E+01  2.88838185E-01  7.76962777E+00
------------------------------------------------------------------------------------------------
  Sum                            4.42260470E+03  6.66171819E+02  8.42653725E-12  2.01000000E+02
```

critic2 took 10.5 s, reading the grids included, with 16 threads (AMD EPYC).

The basins hold 201.000 of the cell's 201 valence electrons, and fill 655.36 of its 655.36 Å³. An atom's charge is the valence count that the calculation gives it, less the electrons N in its basin. Its radius is that of a sphere of the basin's volume.

The moments are sums of VASP's spin density in soft-edged spheres round the atoms, as large as can be without overlapping (radii Mn 1.13 Å). They miss the spin between the spheres, so they can lie below VASP's projected moments.

| Site | Atoms | Fractional position | Valence | N | Charge (e) | Volume (Å³) | Radius (Å) | Moment in a sphere (μB) |
| --- | --- | --- | --- | --- | --- | --- | --- | --- |
| K1 | 1 | 0.628 0.617 0.669 | 9 | 8.154 | +0.846 | 22.13 | 1.74 | 0.00 |
| K2 | 1 | 0.694 0.310 0.237 | 9 | 8.151 | +0.849 | 22.30 | 1.75 | 0.00 |
| K3 | 1 | 0.769 0.100 0.022 | 9 | 8.170 | +0.830 | 20.66 | 1.70 | 0.00 |
| K4 | 1 | 0.859 0.097 0.732 | 9 | 8.170 | +0.830 | 21.15 | 1.72 | 0.00 |
| K5 | 1 | 0.606 0.760 0.335 | 9 | 8.143 | +0.857 | 22.72 | 1.76 | 0.00 |
| Mn1 | 1 | 0.170 0.690 0.108 | 15 | 13.779 | +1.221 | 15.29 | 1.54 | +4.41 |
| Mn2 | 1 | 0.097 0.493 0.933 | 15 | 13.721 | +1.279 | 13.53 | 1.48 | +4.45 |
| Mn3 | 1 | 0.310 0.271 0.532 | 15 | 13.760 | +1.240 | 14.87 | 1.53 | -4.40 |
| Mn4 | 1 | 0.541 0.782 0.879 | 15 | 13.835 | +1.165 | 15.06 | 1.53 | -4.37 |
| Mn5 | 1 | 0.004 0.973 0.499 | 15 | 13.778 | +1.222 | 15.17 | 1.54 | +4.41 |
| Se1 | 1 | 0.700 0.643 0.029 | 6 | 7.195 | -1.195 | 35.02 | 2.03 | +0.02 |
| Se2 | 1 | 0.078 0.717 0.808 | 6 | 7.219 | -1.219 | 38.97 | 2.10 | -0.01 |
| Se3 | 1 | 0.471 0.017 0.581 | 6 | 7.206 | -1.206 | 39.46 | 2.11 | +0.01 |
| Br1 | 1 | 0.241 0.358 0.667 | 7 | 7.738 | -0.738 | 39.18 | 2.11 | -0.03 |
| Br2 | 1 | 0.780 0.373 0.451 | 7 | 7.700 | -0.700 | 39.17 | 2.11 | -0.04 |
| Br3 | 1 | 0.181 0.066 0.347 | 7 | 7.760 | -0.760 | 43.40 | 2.18 | +0.02 |
| Br4 | 1 | 0.669 0.383 0.870 | 7 | 7.727 | -0.727 | 36.92 | 2.07 | +0.04 |
| Br5 | 1 | 0.146 0.549 0.260 | 7 | 7.753 | -0.753 | 39.13 | 2.11 | +0.03 |
| Br6 | 1 | 0.348 0.029 0.885 | 7 | 7.758 | -0.758 | 38.92 | 2.10 | -0.02 |
| Br7 | 1 | 0.251 0.905 0.153 | 7 | 7.752 | -0.752 | 41.77 | 2.15 | +0.03 |
| Br8 | 1 | 0.092 0.718 0.501 | 7 | 7.760 | -0.760 | 41.72 | 2.15 | +0.03 |
| Br9 | 1 | 0.209 0.308 0.078 | 7 | 7.770 | -0.770 | 38.81 | 2.10 | +0.02 |

For an error bar the charges were found again in r²SCAN+U with lighter settings: 500 eV, a 3×1×1 mesh, a grid of 60×144×240 points and no rVV10.

```
* Integrated atomic properties
# Integrable properties 1 to 4
# Id   cp   ncp   Name  Z   mult     Volume            Pop             Lap          electrons
  1    1    1      K    19  --   1.49580651E+02  1.77426284E+01 -7.08715957E-02  8.15139868E+00
  2    2    2      K    19  --   1.50701582E+02  1.74584995E+01 -2.78404823E-01  8.14882237E+00
  3    3    3      K    19  --   1.39424654E+02  1.78494133E+01 -3.40314505E-02  8.16758683E+00
  4    4    4      K    19  --   1.43028442E+02  1.76709337E+01 -1.67923656E-01  8.16754671E+00
  5    5    5      K    19  --   1.53654718E+02  1.73861039E+01  6.86295427E-02  8.14117578E+00
  6    6    6      Mn   25  --   1.03020771E+02  2.37065925E+01  7.25376768E-01  1.37717717E+01
  7    7    7      Mn   25  --   9.09098136E+01  2.63203585E+01 -4.48976474E-01  1.37119979E+01
  8    8    8      Mn   25  --   9.98626547E+01  2.30434510E+01  2.16549389E-01  1.37526632E+01
  9    9    9      Mn   25  --   1.00957098E+02  2.27613964E+01  1.83763214E-02  1.38266591E+01
  10   10   10     Mn   25  --   1.01923420E+02  2.53220922E+01 -1.72913623E+00  1.37696280E+01
  11   11   11     Se   34  --   2.37030322E+02  3.44657600E+01  3.63997155E-02  7.20644524E+00
  12   12   12     Se   34  --   2.63398390E+02  3.55391390E+01 -2.41866344E-01  7.22676719E+00
  13   13   13     Se   34  --   2.66727403E+02  3.36791001E+01  4.72828874E-01  7.21618483E+00
  14   14   14     Br   35  --   2.64382736E+02  3.42135515E+01  7.93281087E-01  7.74121400E+00
  15   15   15     Br   35  --   2.64561475E+02  3.53131515E+01 -1.80376255E-02  7.70440059E+00
  16   16   16     Br   35  --   2.92932421E+02  3.44725136E+01 -2.31803742E-01  7.76280570E+00
  17   17   17     Br   35  --   2.49194342E+02  3.99279713E+01 -1.59479569E+00  7.73055375E+00
  18   18   18     Br   35  --   2.64135919E+02  3.46171410E+01  1.52071883E+00  7.75519855E+00
  19   19   19     Br   35  --   2.62438014E+02  3.47569567E+01  1.25205440E+00  7.75955932E+00
  20   20   20     Br   35  --   2.81688637E+02  3.47899473E+01 -4.78194202E-01  7.75328384E+00
  21   21   21     Br   35  --   2.81264690E+02  3.42638722E+01  2.09145493E+00  7.76282883E+00
  22   22   22     Br   35  --   2.61786544E+02  3.43051056E+01 -1.90162802E+00  7.77150792E+00
------------------------------------------------------------------------------------------------
  Sum                            4.42260470E+03  6.29605679E+02  4.41646719E-13  2.01000000E+02
```

critic2 took 5.7 s, reading the grids included, with 16 threads (AMD EPYC).

Then they were found with those settings in the hybrid HSE06, with no U.

```
       N       E                     dE             d eps       ncg     rms          rms(c)
DAV:   1    -0.153092015099E+03   -0.15309E+03   -0.22564E+00  1712   0.155E+01    0.193E+00
DAV:   2    -0.153120743341E+03   -0.28728E-01   -0.23928E-01  2032   0.367E+00    0.157E+00
DAV:   3    -0.153120438605E+03    0.30474E-03   -0.17463E-02  1920   0.112E+00    0.119E+00
DAV:   4    -0.153118546303E+03    0.18923E-02   -0.22970E-03  1120   0.416E-01    0.912E-01
DAV:   5    -0.153117666636E+03    0.87967E-03   -0.16596E-03   992   0.411E-01    0.688E-01
DAV:   6    -0.153117546744E+03    0.11989E-03   -0.31883E-03  1088   0.417E-01    0.516E-01
DAV:   7    -0.153117600533E+03   -0.53789E-04   -0.11243E-03   936   0.373E-01    0.389E-01
DAV:   8    -0.153117671493E+03   -0.70959E-04   -0.78239E-04   864   0.346E-01    0.294E-01
DAV:   9    -0.153117728959E+03   -0.57466E-04   -0.47468E-04   848   0.333E-01    0.221E-01
DAV:  10    -0.153117781737E+03   -0.52778E-04   -0.42850E-04   792   0.320E-01    0.167E-01
DAV:  11    -0.153117830052E+03   -0.48315E-04   -0.37365E-04   776   0.304E-01    0.126E-01
DAV:  12    -0.153117870350E+03   -0.40298E-04   -0.32276E-04   776   0.284E-01    0.945E-02
DAV:  13    -0.153117904543E+03   -0.34193E-04   -0.27312E-04   760   0.265E-01    0.708E-02
DAV:  14    -0.153117931437E+03   -0.26894E-04   -0.22957E-04   704   0.243E-01
   1 F= -.15311793E+03 E0= -.15311793E+03  d E =-.716849E-29  mag=     5.0000
```

```
* Integrated atomic properties
# Integrable properties 1 to 4
# Id   cp   ncp   Name  Z   mult     Volume            Pop             Lap          electrons
  1    1    1      K    19  --   1.49813061E+02  1.77440619E+01 -8.32092477E-02  8.15285727E+00
  2    2    2      K    19  --   1.51009217E+02  1.74595508E+01 -2.94140512E-01  8.14999963E+00
  3    3    3      K    19  --   1.39592733E+02  1.78505045E+01 -3.35169651E-02  8.16879007E+00
  4    4    4      K    19  --   1.43165214E+02  1.76721602E+01 -1.82729953E-01  8.16884169E+00
  5    5    5      K    19  --   1.53948389E+02  1.73868858E+01  7.04864947E-02  8.14175596E+00
  6    6    6      Mn   25  --   1.03411418E+02  2.37131429E+01  7.02111533E-01  1.37788024E+01
  7    7    7      Mn   25  --   9.13300376E+01  2.63282054E+01 -4.52846045E-01  1.37199137E+01
  8    8    8      Mn   25  --   1.00222756E+02  2.30497780E+01  2.07867739E-01  1.37589895E+01
  9    9    9      Mn   25  --   1.01470716E+02  2.27708561E+01 -1.55036395E-02  1.38362311E+01
  10   10   10     Mn   25  --   1.02357713E+02  2.53302167E+01 -1.78848136E+00  1.37775598E+01
  11   11   11     Se   34  --   2.36703515E+02  3.44568897E+01  7.35089310E-02  7.19817496E+00
  12   12   12     Se   34  --   2.63049866E+02  3.55311465E+01 -3.35401702E-01  7.21971670E+00
  13   13   13     Se   34  --   2.66347921E+02  3.36709751E+01  4.73006542E-01  7.20788832E+00
  14   14   14     Br   35  --   2.64094070E+02  3.42113804E+01  7.95368547E-01  7.73826827E+00
  15   15   15     Br   35  --   2.64394982E+02  3.53107062E+01  1.86072675E-02  7.70223770E+00
  16   16   16     Br   35  --   2.92739927E+02  3.44715205E+01 -2.24481657E-01  7.76095523E+00
  17   17   17     Br   35  --   2.49022040E+02  3.99260917E+01 -1.52972755E+00  7.72900599E+00
  18   18   18     Br   35  --   2.63870873E+02  3.46147030E+01  1.50415258E+00  7.75302720E+00
  19   19   19     Br   35  --   2.62177959E+02  3.47538522E+01  1.24210269E+00  7.75665948E+00
  20   20   20     Br   35  --   2.81501340E+02  3.47881793E+01 -5.11185612E-01  7.75168690E+00
  21   21   21     Br   35  --   2.80900693E+02  3.42614054E+01  2.18966934E+00  7.75907489E+00
  22   22   22     Br   35  --   2.61480256E+02  3.43033269E+01 -1.82565743E+00  7.76956328E+00
------------------------------------------------------------------------------------------------
  Sum                            4.42260470E+03  6.29605539E+02 -1.21613830E-12  2.01000000E+02
```

The error bar is the root of the sum of the squares of the two changes in each element's mean. It covers the settings and the choice between these two functionals, and not the choice of how to divide space.

| Element | First run (e) | Lighter settings (e) | HSE06 (e) | ± |
| --- | --- | --- | --- | --- |
| K | +0.842 | +0.845 | +0.844 | 0.003 |
| Mn | +1.225 | +1.233 | +1.226 | 0.011 |
| Se | -1.207 | -1.216 | -1.209 | 0.012 |
| Br | -0.746 | -0.749 | -0.747 | 0.003 |

Hirshfeld's rule divides space otherwise. It shares the density at each point among the atoms in proportion to their free, neutral densities, and usually gives smaller charges. Here it was applied to the smooth valence density of the first run.

```
* Integrated atomic properties
# Integrable properties 1 to 4
# Id   cp   ncp   Name  Z   mult     Volume            Pop             Lap          electrons
  1    1    1      K    19  --   2.41818701E+02  1.87211085E+01  1.41500575E+00  8.79667619E+00
  2    2    2      K    19  --   2.48896259E+02  1.91620186E+01  1.46529079E+00  8.79195703E+00
  3    3    3      K    19  --   2.28537812E+02  1.91177462E+01  1.47033340E+00  8.81485255E+00
  4    4    4      K    19  --   2.23721215E+02  1.85269373E+01  1.37143670E+00  8.80119892E+00
  5    5    5      K    19  --   2.53579550E+02  1.84235490E+01  1.48562259E+00  8.78294180E+00
  6    6    6      Mn   25  --   1.76824557E+02  2.54402013E+01  1.14737333E+00  1.47325388E+01
  7    7    7      Mn   25  --   1.60440005E+02  2.59505019E+01  1.35633094E+00  1.47252675E+01
  8    8    8      Mn   25  --   1.78724179E+02  2.40531174E+01  1.30148936E+00  1.47327462E+01
  9    9    9      Mn   25  --   1.69051750E+02  2.53682320E+01  9.68537170E-01  1.47734185E+01
  10   10   10     Mn   25  --   1.79176774E+02  2.52280325E+01  1.20318119E+00  1.47385058E+01
  11   11   11     Se   34  --   1.65355510E+02  3.32528567E+01 -1.03321437E+00  6.23717485E+00
  12   12   12     Se   34  --   1.84173419E+02  3.38873767E+01 -1.04633871E+00  6.29440805E+00
  13   13   13     Se   34  --   1.84491947E+02  5.22272164E+01 -1.18360604E+00  6.27188934E+00
  14   14   14     Br   35  --   2.03705443E+02  3.39784160E+01 -1.06423942E+00  7.17243290E+00
  15   15   15     Br   35  --   1.99468272E+02  3.52832021E+01 -1.10010709E+00  7.08389150E+00
  16   16   16     Br   35  --   2.14217791E+02  3.46968738E+01 -1.07999996E+00  7.19399234E+00
  17   17   17     Br   35  --   1.92371967E+02  4.02680621E+01 -1.16099209E+00  7.11991961E+00
  18   18   18     Br   35  --   2.02091319E+02  3.39904346E+01 -1.06728545E+00  7.18993399E+00
  19   19   19     Br   35  --   1.98519981E+02  3.94422482E+01 -1.12888311E+00  7.17352192E+00
  20   20   20     Br   35  --   2.08004633E+02  3.99411604E+01 -1.10065770E+00  7.18343326E+00
  21   21   21     Br   35  --   2.10926989E+02  3.47002055E+01 -1.10350682E+00  7.18396255E+00
  22   22   22     Br   35  --   1.98506622E+02  3.45123221E+01 -1.11577045E+00  7.20533633E+00
------------------------------------------------------------------------------------------------
  Sum                            4.42260470E+03  6.66171819E+02  3.04301473E-10  2.01000000E+02
```

critic2 took 22.9 s, reading the grids included, with 16 threads (AMD EPYC).

| Element | Valence | Mean N | Hirshfeld charge (e) | Bader charge (e) |
| --- | --- | --- | --- | --- |
| K | 9 | 8.798 | +0.202 | +0.842 |
| Mn | 15 | 14.740 | +0.260 | +1.225 |
| Se | 6 | 6.268 | -0.268 | -1.207 |
| Br | 7 | 7.167 | -0.167 | -0.746 |

The nominal charges are oxidation states that were assumed with the composition, and not calculated, so they need not be this structure's. Against them the mean Bader charges are K +0.84 for +1 (84%), Mn +1.23 for +2 (61%), Se -1.21 for -2 (60%) and Br -0.75 for -1 (75%).

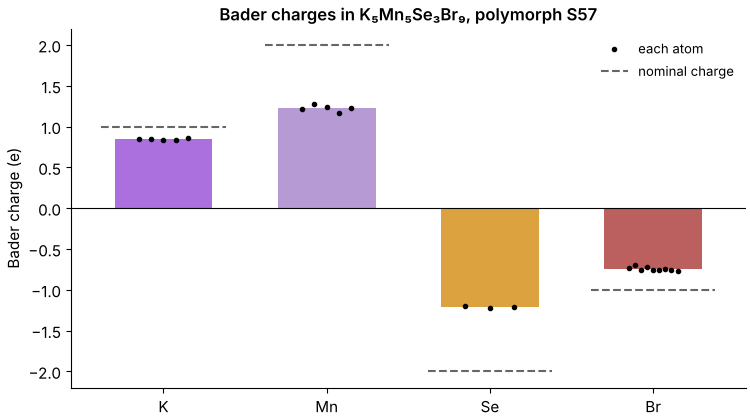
The Bader charge of each atom (dots) and each element's mean (bars), with the assumed nominal charges (dashed).

Neighbours are pairs with no third atom in the sphere that they span, and within 1.2 times either atom's nearest distance, with each distance scaled by the two covalent radii. A contact with under a fifth of the density of the densest one between the same elements is left out, as is one whose line dips twice. Along each pair's straight line the density of all electrons was interpolated, and its least value found. That lies close to the bond critical point of an unbent bond. It is low where closed shells touch, and higher where electrons are shared. Its place divides the distance into two radii.

| Pair | Distance (Å) | In the cell | Least density (e/Å³) | First radius (Å) | Second radius (Å) |
| --- | --- | --- | --- | --- | --- |
| Mn3–Se3 | 2.512 | 1 | 0.399 | 1.13 | 1.38 |
| Mn4–Se2 | 2.538 | 1 | 0.372 | 1.12 | 1.42 |
| Mn4–Se2 | 2.542 | 1 | 0.370 | 1.12 | 1.42 |
| Mn1–Se1 | 2.543 | 1 | 0.360 | 1.12 | 1.42 |
| Mn1–Se1 | 2.550 | 1 | 0.361 | 1.12 | 1.43 |
| Mn4–Se1 | 2.550 | 1 | 0.365 | 1.12 | 1.43 |
| Mn5–Se3 | 2.560 | 1 | 0.357 | 1.13 | 1.43 |
| Mn5–Se3 | 2.575 | 1 | 0.348 | 1.13 | 1.44 |
| Mn2–Se2 | 2.647 | 1 | 0.313 | 1.16 | 1.48 |
| Mn2–Se1 | 2.739 | 1 | 0.250 | 1.21 | 1.53 |
| Mn3–Br1 | 2.498 | 1 | 0.383 | 1.10 | 1.40 |
| Mn1–Br7 | 2.521 | 1 | 0.364 | 1.11 | 1.41 |
| Mn5–Br3 | 2.529 | 1 | 0.357 | 1.11 | 1.42 |
| Mn1–Br5 | 2.535 | 1 | 0.354 | 1.12 | 1.42 |
| Mn4–Br6 | 2.535 | 1 | 0.349 | 1.12 | 1.42 |
| Mn3–Br2 | 2.538 | 1 | 0.348 | 1.12 | 1.42 |
| Mn5–Br8 | 2.549 | 1 | 0.344 | 1.12 | 1.43 |
| Mn3–Br2 | 2.583 | 1 | 0.317 | 1.14 | 1.45 |
| Mn2–Br4 | 2.606 | 1 | 0.307 | 1.15 | 1.46 |
| Mn2–Br9 | 2.647 | 1 | 0.283 | 1.16 | 1.48 |
| Mn2–Br4 | 2.742 | 1 | 0.235 | 1.21 | 1.54 |
| K3–Br7 | 3.108 | 1 | 0.105 | 1.43 | 1.68 |
| K3–Br6 | 3.142 | 1 | 0.097 | 1.45 | 1.70 |
| K4–Br6 | 3.150 | 1 | 0.096 | 1.45 | 1.70 |
| K2–Br5 | 3.156 | 1 | 0.095 | 1.45 | 1.70 |
| K3–Br9 | 3.158 | 1 | 0.097 | 1.45 | 1.71 |
| K2–Br3 | 3.194 | 1 | 0.088 | 1.47 | 1.72 |
| K4–Br6 | 3.209 | 1 | 0.086 | 1.48 | 1.73 |
| K4–Br1 | 3.245 | 1 | 0.081 | 1.49 | 1.75 |
| K2–Br9 | 3.255 | 1 | 0.079 | 1.46 | 1.79 |
| K5–Br5 | 3.259 | 1 | 0.078 | 1.50 | 1.76 |
| K5–Br7 | 3.263 | 1 | 0.077 | 1.50 | 1.76 |
| K3–Br4 | 3.295 | 1 | 0.072 | 1.52 | 1.78 |
| K3–Br9 | 3.304 | 1 | 0.072 | 1.49 | 1.82 |
| K3–Br6 | 3.306 | 1 | 0.068 | 1.52 | 1.79 |
| K1–Br1 | 3.308 | 1 | 0.068 | 1.52 | 1.79 |
| K1–Br8 | 3.314 | 1 | 0.069 | 1.49 | 1.82 |
| K2–Br9 | 3.321 | 1 | 0.068 | 1.49 | 1.83 |
| K5–Br8 | 3.326 | 1 | 0.068 | 1.50 | 1.83 |
| K5–Br8 | 3.333 | 1 | 0.067 | 1.50 | 1.83 |
| K5–Br3 | 3.371 | 1 | 0.062 | 1.52 | 1.85 |
| K1–Br1 | 3.394 | 1 | 0.057 | 1.53 | 1.87 |
| K2–Br5 | 3.395 | 1 | 0.058 | 1.53 | 1.87 |
| K4–Br1 | 3.425 | 1 | 0.056 | 1.54 | 1.88 |
| K1–Br8 | 3.459 | 1 | 0.051 | 1.56 | 1.90 |
| K3–Br7 | 3.467 | 1 | 0.050 | 1.56 | 1.91 |
| K5–Br5 | 3.523 | 1 | 0.045 | 1.59 | 1.94 |
| K1–Br4 | 3.528 | 1 | 0.044 | 1.59 | 1.94 |
| K2–Br3 | 3.626 | 1 | 0.036 | 1.63 | 1.99 |
| K2–Br2 | 3.664 | 1 | 0.032 | 1.65 | 2.02 |
| K4–Se3 | 3.279 | 1 | 0.080 | 1.48 | 1.80 |
| K1–Se2 | 3.338 | 1 | 0.071 | 1.50 | 1.84 |
| K1–Se2 | 3.390 | 1 | 0.064 | 1.53 | 1.86 |
| K4–Se3 | 3.571 | 1 | 0.046 | 1.61 | 1.96 |
| K4–Se2 | 3.752 | 1 | 0.034 | 1.65 | 2.10 |
| K1–Se3 | 3.935 | 1 | 0.021 | 1.77 | 2.16 |
| K4–Mn3 | 3.850 | 1 | 0.032 | 1.73 | 2.12 |
| K4–Mn4 | 3.888 | 1 | 0.030 | 1.75 | 2.14 |
| K4–Mn3 | 3.937 | 1 | 0.033 | 1.73 | 2.20 |
| K1–Mn4 | 4.048 | 1 | 0.031 | 1.74 | 2.31 |
| K1–K1 | 4.205 | 1 | 0.013 | 2.10 | 2.10 |
| K2–K2 | 4.205 | 1 | 0.013 | 2.10 | 2.10 |
| K3–K3 | 4.205 | 1 | 0.016 | 2.10 | 2.10 |
| K4–K4 | 4.205 | 1 | 0.015 | 2.10 | 2.10 |
| K5–K5 | 4.205 | 1 | 0.010 | 2.10 | 2.10 |
| K2–K3 | 4.404 | 1 | 0.014 | 2.16 | 2.25 |

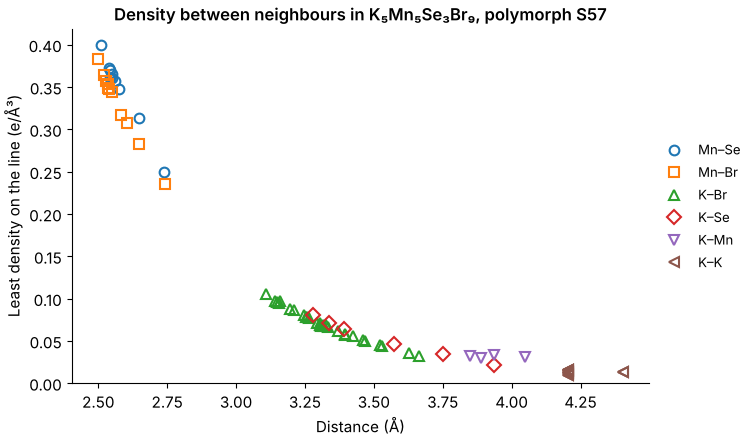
The least electron density on the straight line between each pair of neighbours, against their distance.

This is the density in e/Å³ along the densest contact of each pair of elements, against the share of the way from the first atom to the second.

| Share | Mn–Se, 2.51 Å | Mn–Br, 2.50 Å | K–Br, 3.11 Å | K–Se, 3.28 Å | K–Mn, 3.94 Å | K–K, 4.20 Å |
| --- | --- | --- | --- | --- | --- | --- |
| 0.15 | 16 | 16.1 | 4.12 | 3.9 | 2.94 | 2.53 |
| 0.20 | 7.44 | 7.59 | 2.61 | 2.29 | 1.27 | 0.968 |
| 0.25 | 3.04 | 3.12 | 1.32 | 1.08 | 0.465 | 0.323 |
| 0.30 | 1.29 | 1.31 | 0.609 | 0.467 | 0.166 | 0.107 |
| 0.35 | 0.649 | 0.643 | 0.278 | 0.205 | 0.0669 | 0.0409 |
| 0.40 | 0.439 | 0.422 | 0.144 | 0.106 | 0.0379 | 0.0218 |
| 0.45 | 0.399 | 0.384 | 0.105 | 0.0804 | 0.0334 | 0.0167 |
| 0.50 | 0.437 | 0.435 | 0.12 | 0.0943 | 0.0384 | 0.0156 |
| 0.55 | 0.525 | 0.55 | 0.178 | 0.139 | 0.0489 | 0.0166 |
| 0.60 | 0.665 | 0.737 | 0.289 | 0.222 | 0.0648 | 0.0217 |
| 0.65 | 0.868 | 1 | 0.478 | 0.359 | 0.0919 | 0.0408 |
| 0.70 | 1.19 | 1.38 | 0.784 | 0.581 | 0.148 | 0.107 |
| 0.75 | 2 | 2.13 | 1.25 | 0.933 | 0.316 | 0.323 |
| 0.80 | 5.43 | 5.14 | 2.18 | 1.73 | 0.989 | 0.969 |
| 0.85 | 21.7 | 21 | 7.25 | 6.07 | 3.95 | 2.53 |

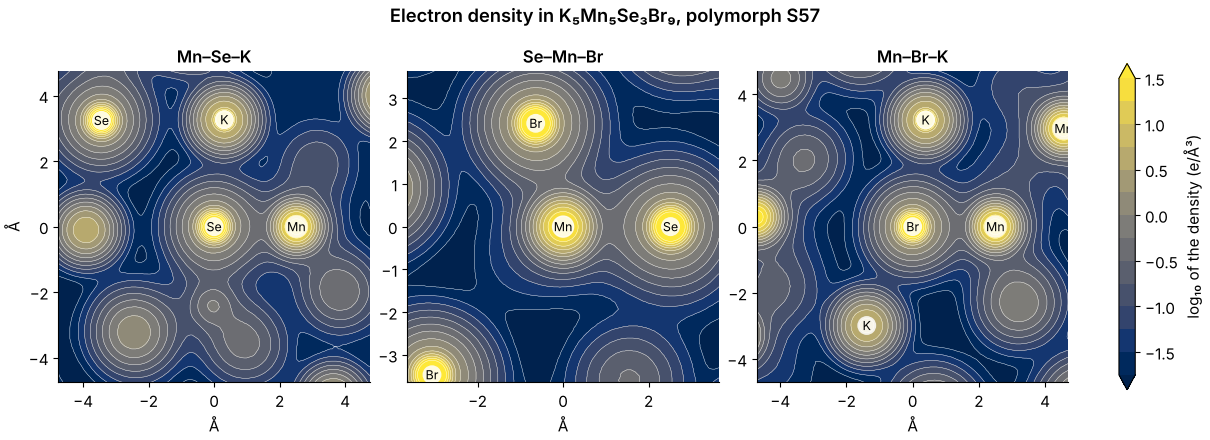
The density of all electrons in planes through Mn–Se–K, Se–Mn–Br and Mn–Br–K, with contours a quarter of a decade apart. Atoms within 0.35 Å of a plane are labelled.

The electron localisation function, ELF, is near 1 where electrons pair, 0.5 in a uniform gas, and near 0 between closed shells. It was found from the smooth valence orbitals, as the mean of the two spins', on a grid of 28×64×96 points, so it is only qualitative near a nucleus, and means nothing inside the cores. These are its values along the same lines.

| Share | Mn–Se | Mn–Br | K–Br | K–Se | K–Mn | K–K |
| --- | --- | --- | --- | --- | --- | --- |
| 0.25 | 0.57 | 0.58 | 0.86 | 0.85 | 0.75 | 0.67 |
| 0.30 | 0.32 | 0.33 | 0.75 | 0.70 | 0.38 | 0.25 |
| 0.35 | 0.15 | 0.15 | 0.40 | 0.31 | 0.06 | 0.03 |
| 0.40 | 0.19 | 0.15 | 0.09 | 0.06 | 0.02 | 0.01 |
| 0.45 | 0.39 | 0.32 | 0.04 | 0.04 | 0.02 | 0.01 |
| 0.50 | 0.59 | 0.55 | 0.13 | 0.15 | 0.05 | 0.01 |
| 0.55 | 0.75 | 0.73 | 0.49 | 0.51 | 0.08 | 0.01 |
| 0.60 | 0.83 | 0.83 | 0.77 | 0.77 | 0.10 | 0.01 |
| 0.65 | 0.85 | 0.86 | 0.85 | 0.85 | 0.10 | 0.03 |
| 0.70 | 0.84 | 0.85 | 0.88 | 0.88 | 0.10 | 0.26 |
| 0.75 | 0.80 | 0.82 | 0.89 | 0.88 | 0.13 | 0.68 |

| Pair | Mean ELF where the density is least |
| --- | --- |
| Mn–Se | 0.32 |
| Mn–Br | 0.26 |
| K–Br | 0.03 |
| K–Se | 0.03 |
| K–Mn | 0.02 |
| K–K | 0.01 |

Its maxima above 0.6 that lie over 0.45 Å from every nucleus mark bonding pairs, lone pairs, or the closed outer shell of an anion or a cation. One this close to a heavy atom can lie inside its core. In a void with almost no density the function is unreliable. Those over 0.5 Å beyond the nearest atom's covalent radius aren't listed. This is the highest beside each site.

| Nearest site | ELF | Fractional position | Distance (Å) | Next nearest | Its distance (Å) |
| --- | --- | --- | --- | --- | --- |
| Se3 | 0.91 | 0.500 0.984 0.635 | 0.86 | K4 | 2.74 |
| Se2 | 0.91 | 0.107 0.688 0.760 | 0.88 | K1 | 2.67 |
| Br2 | 0.91 | 0.750 0.453 0.448 | 0.80 | Mn3 | 2.89 |
| Br4 | 0.90 | 0.679 0.406 0.812 | 0.90 | K1 | 2.75 |
| Br1 | 0.90 | 0.321 0.297 0.708 | 0.84 | K4 | 2.77 |
| Br8 | 0.90 | 0.964 0.672 0.531 | 0.84 | K1 | 2.56 |
| Br3 | 0.90 | 0.321 0.000 0.333 | 0.88 | K5 | 2.53 |
| Br5 | 0.90 | 0.036 0.484 0.260 | 0.86 | K2 | 2.55 |
| Br7 | 0.90 | 0.107 0.922 0.188 | 0.83 | Mn1 | 2.89 |
| Br6 | 0.90 | 0.464 0.062 0.917 | 0.87 | K3 | 2.29 |
| Br9 | 0.90 | 0.036 0.312 0.104 | 0.82 | K2 | 2.50 |
| Se1 | 0.89 | 0.750 0.562 0.021 | 0.85 | Mn2 | 2.13 |
| K2 | 0.88 | 0.679 0.375 0.208 | 0.71 | Br5 | 2.85 |
| K4 | 0.88 | 0.857 0.141 0.760 | 0.70 | Br6 | 2.85 |
| K3 | 0.88 | 0.786 0.109 0.062 | 0.69 | Br7 | 2.80 |
| K5 | 0.88 | 0.643 0.703 0.365 | 0.66 | Br8 | 2.99 |
| K1 | 0.88 | 0.607 0.578 0.708 | 0.67 | Br4 | 2.87 |
| Mn2 | 0.72 | 0.179 0.516 0.938 | 0.46 | Se2 | 2.55 |
| Mn5 | 0.72 | 0.929 0.969 0.479 | 0.47 | Br3 | 2.40 |
| Mn4 | 0.72 | 0.607 0.797 0.896 | 0.46 | Se1 | 2.34 |
| Mn3 | 0.72 | 0.393 0.266 0.552 | 0.47 | Br1 | 2.27 |
| Mn1 | 0.72 | 0.179 0.641 0.115 | 0.48 | Br5 | 2.31 |

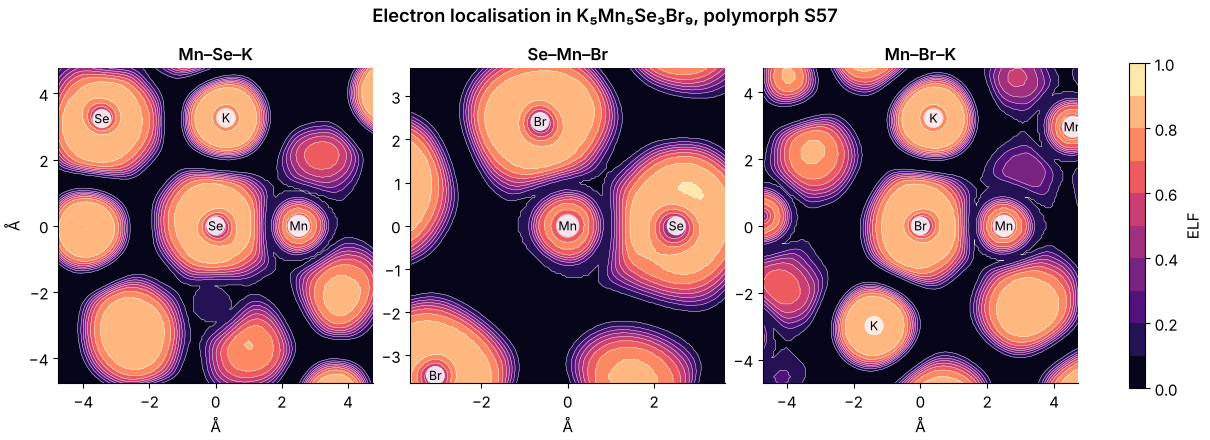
The electron localisation function of the valence electrons in planes through Mn–Se–K, Se–Mn–Br and Mn–Br–K. Atoms within 0.35 Å of a plane are labelled, and values inside their cores mean nothing. Any specks or ragged edges where the density is low are numerical noise.

VASP averages an electron's electrostatic energy in the smooth density over a small sphere round each nucleus. Between atoms of one element, a lower energy tends to bind the core electrons more tightly. It isn't a core level, which also feels exchange and correlation, and the true shape of the atom's own shells inside its sphere. So calculated core levels can split by more or less. These are VASP's values in eV, with the atoms in order of atomic number.

```
 average (electrostatic) potential at core
       1 -84.1994       2 -84.2566       3 -83.9353       4 -84.2412       5 -84.4161
       6 -97.1720       7 -97.2112       8 -97.4765       9 -96.9233      10 -97.2343
      11 -59.6397      12 -59.3024      13 -59.6610      14 -68.1525      15 -68.7199
      16 -67.9855      17 -68.1364      18 -68.1157      19 -68.1789      20 -67.9488
      21 -68.1464      22 -67.8475
```

| Site | Energy at the core (eV) | Below the element's mean (eV) | Madelung potential of the Bader charges (V) | Of the nominal charges (V) |
| --- | --- | --- | --- | --- |
| K1 | -84.199 | -0.01 | -7.00 | -9.75 |
| K2 | -84.257 | +0.05 | -6.81 | -8.12 |
| K3 | -83.935 | -0.27 | -6.61 | -7.95 |
| K4 | -84.241 | +0.03 | -5.85 | -7.92 |
| K5 | -84.416 | +0.21 | -6.54 | -7.65 |
| Mn1 | -97.172 | -0.03 | -10.22 | -15.81 |
| Mn2 | -97.211 | +0.01 | -10.58 | -16.09 |
| Mn3 | -97.477 | +0.27 | -9.66 | -15.11 |
| Mn4 | -96.923 | -0.28 | -9.63 | -16.42 |
| Mn5 | -97.234 | +0.03 | -9.99 | -16.08 |
| Se1 | -59.640 | +0.11 | +11.82 | +20.21 |
| Se2 | -59.302 | -0.23 | +10.92 | +17.17 |
| Se3 | -59.661 | +0.13 | +11.63 | +18.45 |
| Br1 | -68.153 | +0.02 | +5.86 | +7.63 |
| Br2 | -68.720 | +0.58 | +6.16 | +9.65 |
| Br3 | -67.986 | -0.15 | +6.14 | +8.72 |
| Br4 | -68.136 | 0.00 | +5.66 | +7.91 |
| Br5 | -68.116 | -0.02 | +5.83 | +8.24 |
| Br6 | -68.179 | +0.04 | +6.68 | +9.00 |
| Br7 | -67.949 | -0.19 | +6.04 | +8.67 |
| Br8 | -68.146 | +0.01 | +5.97 | +7.79 |
| Br9 | -67.847 | -0.29 | +5.99 | +8.06 |

The Madelung potentials are Ewald sums over point charges at the other nuclei. A higher one binds electrons more tightly, but it leaves out the atom's own charge and the shapes of its neighbours, so it need not follow small shifts. Their energy, E = ½ Σ qV, is -3.89 eV per atom with the Bader charges and -8.81 with the nominal ones.

## Thermal expansion and heat capacity of polymorph S57

The phonons here are calculated in the learned interatomic potential that was used for the structure search.

A harmonic crystal doesn't expand. A real one does because its frequencies change with strain, so that straining it can lower the phonons' free energy at the cost of some elastic energy. Two routes are taken. The first expands to first order about the static structure, which gives every direction. The second finds the least of the free energy over several volumes, which also gives the bulk modulus against temperature, but it keeps the static shape of the cell at each volume. Neither includes the change of frequency that the phonons' own amplitudes bring.

### Polymorph S57

The structure (P1, 22 atoms) was taken from DFT and relaxed again in the learned potential, since phonons need a structure at rest in the forces that are used. Its volume went from 29.789 to 30.008 Å³ per atom, a change of 0.7%, and the furthest that an atom moved within the cell was 1.196 Å. The conventional cell is then a = 4.175, b = 10.338 and c = 15.901 Å, with α = 77.6°, β = 89.8° and γ = 80.3°.

The force constants come from moving each of the 22 atoms of the primitive cell by ±0.02 Å along three axes, in a supercell of 1452 atoms whose shortest repeat is 37.0 Å. On a mesh of 20×8×6 wave vectors, which avoids Γ, the frequencies reach 7.53 THz and average 3.47 THz. The lowest is 0.13 THz, so none is imaginary.

The mesh's modes are spread as follows, per atom of the crystal. Each mode is divided among the elements by their shares of its kinetic energy.

| Frequency (THz) | All | K | Mn | Se | Br |
| --- | --- | --- | --- | --- | --- |
| 0.00 to 0.25 | 0.0010 | 0.0001 | 0.0002 | 0.0002 | 0.0005 |
| 0.25 to 0.50 | 0.0106 | 0.0014 | 0.0020 | 0.0018 | 0.0054 |
| 0.50 to 0.75 | 0.0379 | 0.0046 | 0.0073 | 0.0068 | 0.0191 |
| 0.75 to 1.00 | 0.0714 | 0.0093 | 0.0127 | 0.0124 | 0.0370 |
| 1.00 to 1.25 | 0.1311 | 0.0192 | 0.0206 | 0.0167 | 0.0745 |
| 1.25 to 1.51 | 0.1855 | 0.0253 | 0.0301 | 0.0207 | 0.1094 |
| 1.51 to 1.76 | 0.1981 | 0.0272 | 0.0318 | 0.0191 | 0.1200 |
| 1.76 to 2.01 | 0.1777 | 0.0257 | 0.0284 | 0.0172 | 0.1065 |
| 2.01 to 2.26 | 0.1690 | 0.0250 | 0.0260 | 0.0166 | 0.1015 |
| 2.26 to 2.51 | 0.1682 | 0.0250 | 0.0251 | 0.0179 | 0.1001 |
| 2.51 to 2.76 | 0.1647 | 0.0365 | 0.0211 | 0.0200 | 0.0871 |
| 2.76 to 3.01 | 0.1537 | 0.0461 | 0.0167 | 0.0233 | 0.0676 |
| 3.01 to 3.26 | 0.1029 | 0.0502 | 0.0059 | 0.0087 | 0.0382 |
| 3.26 to 3.51 | 0.1295 | 0.0790 | 0.0048 | 0.0092 | 0.0364 |
| 3.51 to 3.76 | 0.1196 | 0.0634 | 0.0072 | 0.0119 | 0.0371 |
| 3.76 to 4.01 | 0.1352 | 0.0902 | 0.0062 | 0.0070 | 0.0319 |
| 4.01 to 4.27 | 0.1332 | 0.0609 | 0.0141 | 0.0130 | 0.0452 |
| 4.27 to 4.52 | 0.0996 | 0.0417 | 0.0109 | 0.0146 | 0.0325 |
| 4.52 to 4.77 | 0.0754 | 0.0105 | 0.0102 | 0.0206 | 0.0340 |
| 4.77 to 5.02 | 0.0840 | 0.0238 | 0.0095 | 0.0225 | 0.0282 |
| 5.02 to 5.27 | 0.0607 | 0.0071 | 0.0268 | 0.0101 | 0.0166 |
| 5.27 to 5.52 | 0.0472 | 0.0025 | 0.0263 | 0.0105 | 0.0079 |
| 5.52 to 5.77 | 0.0457 | 0.0016 | 0.0223 | 0.0112 | 0.0106 |
| 5.77 to 6.02 | 0.0444 | 0.0006 | 0.0267 | 0.0037 | 0.0134 |
| 6.02 to 6.27 | 0.0587 | 0.0008 | 0.0357 | 0.0089 | 0.0133 |
| 6.27 to 6.52 | 0.1095 | 0.0010 | 0.0667 | 0.0269 | 0.0149 |
| 6.52 to 6.77 | 0.0748 | 0.0008 | 0.0452 | 0.0174 | 0.0114 |
| 6.77 to 7.03 | 0.1011 | 0.0008 | 0.0678 | 0.0186 | 0.0140 |
| 7.03 to 7.28 | 0.0697 | 0.0007 | 0.0471 | 0.0133 | 0.0086 |
| 7.28 to 7.53 | 0.0398 | 0.0005 | 0.0265 | 0.0086 | 0.0042 |

#### Heat capacity and entropy

With x = hν/kT, a mode adds k·x²eˣ/(eˣ − 1)² to the heat capacity, k[x/(eˣ − 1) − ln(1 − e⁻ˣ)] to the entropy, and hν/2 + kT ln(1 − e⁻ˣ) to the free energy. These are averaged over the mesh, and given per atom. The mean square frequency is 15.48 THz², which corresponds to a Debye temperature of (h/k)·√(5⟨ν²⟩/3) = 244 K.

| T (K) | Free energy (meV) | Energy (meV) | Entropy (k) | Cv (k) | Cv (J/(g K)) |
| --- | --- | --- | --- | --- | --- |
| 0 | 21.52 | 21.52 | 0.0000 | 0.0000 | 0.0000 |
| 30 | 21.18 | 22.27 | 0.4245 | 0.8169 | 0.1048 |
| 40 | 20.69 | 23.14 | 0.7094 | 1.1721 | 0.1503 |
| 50 | 19.95 | 24.28 | 1.0043 | 1.4730 | 0.1889 |
| 75 | 17.01 | 28.08 | 1.7129 | 2.0134 | 0.2582 |
| 100 | 12.63 | 32.80 | 2.3403 | 2.3365 | 0.2997 |
| 125 | 6.99 | 38.06 | 2.8845 | 2.5326 | 0.3248 |
| 150 | 0.25 | 43.66 | 3.3580 | 2.6565 | 0.3407 |
| 200 | −15.97 | 55.44 | 4.1437 | 2.7948 | 0.3584 |
| 250 | −35.23 | 67.65 | 4.7756 | 2.8648 | 0.3674 |
| 300 | −56.98 | 80.08 | 5.3018 | 2.9046 | 0.3725 |
| 350 | −80.81 | 92.66 | 5.7515 | 2.9292 | 0.3757 |
| 400 | −106.46 | 105.32 | 6.1438 | 2.9455 | 0.3778 |
| 450 | −133.69 | 118.03 | 6.4914 | 2.9567 | 0.3792 |
| 500 | −162.34 | 130.79 | 6.8033 | 2.9648 | 0.3802 |
| 600 | −223.37 | 156.39 | 7.3449 | 2.9755 | 0.3816 |
| 700 | −288.70 | 182.06 | 7.8041 | 2.9819 | 0.3824 |
| 800 | −357.70 | 207.77 | 8.2026 | 2.9861 | 0.3830 |
| 900 | −429.93 | 233.52 | 8.5545 | 2.9890 | 0.3834 |
| 1000 | −505.03 | 259.29 | 8.8695 | 2.9911 | 0.3836 |

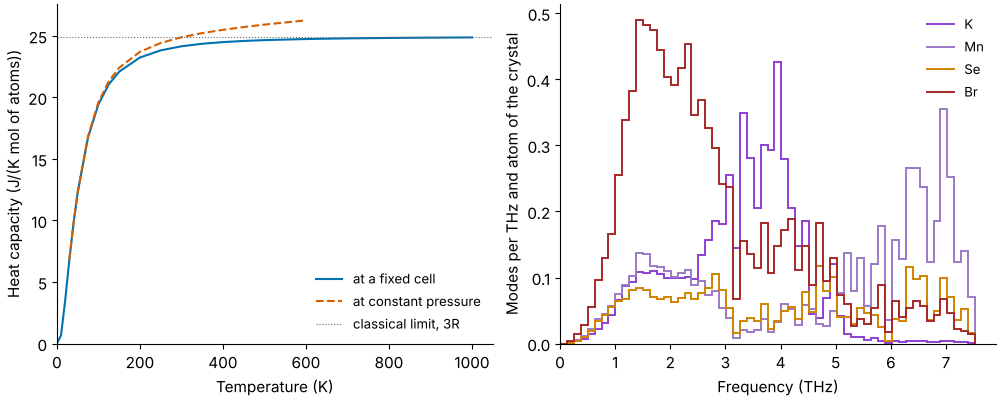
The lattice's heat capacity in S57 (left), and the density of the phonons from which it comes, divided among the elements by their shares of each mode's kinetic energy (right). The curve at constant pressure ends before the strain from warming passes 1.7% in the mean or 3% in one direction.

#### Stiffness

The cell was strained by ±0.6% in each of the six Voigt directions, with shears as engineering strains, and its atoms were relaxed each time. x, y and z are the Cartesian axes in which the conventional cell's unit vectors are a = (1.000, 0.009, −0.021), b = (0.160, 0.987, −0.005), c = (0.022, 0.219, 0.975). Stresses are in GPa, and positive in tension.

| Strain | xx | yy | zz | yz | xz | xy | Energy (meV/atom) | Largest shift (Å) |
| --- | --- | --- | --- | --- | --- | --- | --- | --- |
| +xx | 0.214 | 0.063 | 0.076 | 0.006 | −0.005 | 0.007 | 0.124 | 0.019 |
| −xx | −0.217 | −0.065 | −0.077 | −0.007 | 0.007 | −0.008 | 0.124 | 0.020 |
| +yy | 0.062 | 0.132 | 0.077 | 0.003 | 0.001 | 0.003 | 0.078 | 0.024 |
| −yy | −0.066 | −0.138 | −0.080 | −0.001 | −0.001 | −0.003 | 0.080 | 0.023 |
| +zz | 0.075 | 0.077 | 0.168 | 0.004 | −0.002 | 0.002 | 0.098 | 0.017 |
| −zz | −0.079 | −0.080 | −0.175 | −0.004 | 0.002 | −0.002 | 0.101 | 0.017 |
| +yz | 0.006 | 0.001 | 0.003 | 0.042 | 0.001 | −0.001 | 0.027 | 0.018 |
| −yz | −0.007 | −0.003 | −0.004 | −0.040 | −0.001 | 0.001 | 0.026 | 0.022 |
| +xz | −0.006 | 0.000 | −0.003 | 0.001 | 0.061 | 0.014 | 0.037 | 0.017 |
| −xz | 0.006 | −0.001 | 0.001 | −0.001 | −0.061 | −0.013 | 0.037 | 0.016 |
| +xy | 0.007 | 0.002 | 0.001 | −0.001 | 0.013 | 0.059 | 0.036 | 0.015 |
| −xy | −0.007 | −0.003 | −0.003 | 0.001 | −0.013 | −0.059 | 0.036 | 0.015 |

Each column of the stiffness is the difference between two such stresses over 0.012. So C₁₁ = (0.214 − (−0.217))/0.012 = 35.9 GPa. Making the matrix symmetric and giving it the relaxed structure's symmetry changes no entry by more than 0.1 GPa.

| C (GPa) | xx | yy | zz | yz | xz | xy |
| --- | --- | --- | --- | --- | --- | --- |
| xx | 35.9 | 10.6 | 12.8 | 1.0 | −1.0 | 1.2 |
| yy | 10.6 | 22.5 | 13.1 | 0.3 | 0.1 | 0.5 |
| zz | 12.8 | 13.1 | 28.6 | 0.6 | −0.3 | 0.3 |
| yz | 1.0 | 0.3 | 0.6 | 6.9 | 0.2 | −0.2 |
| xz | −1.0 | 0.1 | −0.3 | 0.2 | 10.2 | 2.2 |
| xy | 1.2 | 0.5 | 0.3 | −0.2 | 2.2 | 9.8 |

Its least eigenvalue is 6.7 GPa, so it resists every strain. Its inverse is the compliance S, and one over the sum of S's upper left nine entries is the static bulk modulus under even pressure, 17.1 GPa.

#### Grüneisen parameters

The force constants were calculated again in each of the twelve strained cells. A mode with eigenvector e and angular frequency ω then has γᵢ = −⟨e|∂D/∂εᵢ|e⟩/(2ω²) = −∂ln ω/∂εᵢ, where D is the dynamical matrix, and its volume parameter is the mean of γ along x, y and z. The optical modes at Γ are these. Modes within 0.005 THz share their mean. No separate long-range electric term is added to the phonons, so the splitting of longitudinal from transverse optical modes is missing at Γ and rough near it.

| Mode | THz | Mostly | γ xx | γ yy | γ zz | γ volume |
| --- | --- | --- | --- | --- | --- | --- |
| 4 | 0.71 | Br 49% | 2.33 | 3.50 | 2.46 | 2.76 |
| 5 | 0.83 | Br 58% | 1.74 | 1.84 | 2.23 | 1.94 |
| 6 | 0.98 | Br 44% | −0.98 | 5.04 | −0.46 | 1.20 |
| 7 | 1.02 | Br 56% | −0.16 | 1.14 | 1.37 | 0.78 |
| 8 | 1.08 | Br 50% | −1.73 | 0.95 | 1.94 | 0.39 |
| 9 | 1.14 | Br 69% | −0.47 | 1.14 | 1.07 | 0.58 |
| 10 | 1.18 | Br 52% | −0.46 | 1.76 | 0.72 | 0.67 |
| 11 | 1.31 | Br 58% | −0.34 | 1.69 | 1.17 | 0.84 |
| 12 | 1.37 | Br 58% | 2.11 | 2.01 | 3.23 | 2.45 |
| 13 | 1.52 | Br 75% | 0.96 | 1.99 | 2.32 | 1.76 |
| 14 | 1.57 | Br 55% | 0.49 | 1.38 | 2.07 | 1.32 |
| 15 | 1.58 | Br 64% | 0.81 | 0.71 | 2.39 | 1.30 |
| 16 | 1.64 | Br 53% | 0.61 | 1.31 | 1.88 | 1.27 |
| 17 | 1.72 | Br 60% | 0.08 | 1.48 | 0.91 | 0.82 |
| 18 | 1.75 | Br 62% | 0.89 | 0.98 | 1.61 | 1.16 |
| 19 | 1.76 | Br 66% | 0.79 | 1.87 | 1.38 | 1.35 |
| 20 | 1.88 | Br 56% | 0.57 | 0.88 | 1.27 | 0.91 |
| 21 | 1.95 | Br 58% | 0.76 | 0.86 | 1.98 | 1.20 |
| 22 | 2.02 | Br 53% | 0.45 | 1.08 | 1.32 | 0.95 |
| 23 | 2.08 | Br 50% | 1.28 | 1.26 | 1.25 | 1.26 |
| 24 | 2.10 | Br 67% | 0.99 | 1.31 | 2.01 | 1.44 |
| 25 | 2.26 | Br 41% | 0.08 | 0.79 | 0.55 | 0.47 |
| 26 | 2.35 | Br 70% | 0.98 | 1.33 | 1.36 | 1.22 |
| 27 | 2.38 | Br 59% | 0.42 | 0.79 | 0.54 | 0.58 |
| 28 | 2.51 | Br 62% | 0.81 | 1.14 | 1.02 | 0.99 |
| 29 | 2.63 | K 51% | 1.75 | 1.43 | 1.84 | 1.67 |
| 30 | 2.79 | Br 65% | 1.18 | 1.16 | 1.07 | 1.14 |
| 31 | 2.81 | K 71% | 3.37 | 3.15 | 3.40 | 3.31 |
| 32 | 2.91 | Br 50% | 1.92 | 1.78 | 1.94 | 1.88 |
| 33 | 3.03 | K 67% | 2.33 | 2.01 | 3.54 | 2.63 |
| 34 | 3.08 | Br 50% | 1.83 | 2.18 | 1.77 | 1.93 |
| 35 | 3.22 | K 57% | 1.57 | 1.91 | 1.78 | 1.75 |
| 36 | 3.27 | K 64% | 2.00 | 1.93 | 2.02 | 1.98 |
| 37 | 3.35 | K 69% | 2.10 | 2.49 | 2.75 | 2.45 |
| 38 | 3.43 | K 46% | 1.58 | 2.49 | 1.80 | 1.96 |
| 39 | 3.53 | K 49% | 1.44 | 1.54 | 2.46 | 1.81 |
| 40 | 3.64 | K 62% | 2.37 | 2.02 | 2.77 | 2.38 |
| 41 | 3.74 | K 54% | 1.44 | 1.31 | 2.12 | 1.62 |
| 42 | 3.81 | K 60% | 2.00 | 1.89 | 2.92 | 2.27 |
| 43 | 3.91 | K 49% | 1.13 | 1.13 | 1.79 | 1.35 |
| 44 | 3.95 | K 49% | 2.11 | 1.48 | 1.86 | 1.81 |
| 45 | 4.07 | Br 43% | 1.67 | 0.98 | 1.22 | 1.29 |
| 46 | 4.14 | Br 42% | 1.59 | 1.27 | 1.28 | 1.38 |
| 47 | 4.20 | K 44% | 1.82 | 1.24 | 1.57 | 1.54 |
| 48 | 4.48 | Br 31% | 1.11 | 1.21 | 0.87 | 1.06 |
| 49 | 4.60 | K 55% | 1.55 | 0.60 | 1.52 | 1.22 |
| 50 | 4.71 | Br 49% | 1.31 | 0.57 | 0.66 | 0.85 |
| 51 | 4.75 | K 45% | 0.67 | 1.14 | 1.25 | 1.02 |
| 52 | 4.82 | Br 32% | 0.25 | 0.73 | 0.56 | 0.51 |
| 53 | 5.14 | Mn 54% | 0.24 | 0.52 | 0.02 | 0.26 |
| 54 | 5.51 | Mn 56% | −0.37 | 0.36 | 0.53 | 0.17 |
| 55 | 5.66 | Mn 58% | 0.77 | 0.27 | 1.22 | 0.75 |
| 56 | 5.69 | Mn 54% | −0.11 | 0.09 | 0.54 | 0.18 |
| 57 | 6.08 | Mn 60% | 0.45 | 0.43 | 0.17 | 0.35 |
| 58 | 6.29 | Mn 55% | 1.14 | 0.60 | 0.73 | 0.82 |
| 59 | 6.38 | Mn 55% | 1.37 | 0.40 | 0.50 | 0.76 |
| 60 | 6.44 | Mn 62% | 0.42 | 0.33 | 0.41 | 0.38 |
| 61 | 6.80 | Mn 61% | 0.47 | 0.31 | 0.49 | 0.42 |
| 62 | 6.88 | Mn 69% | 1.10 | 0.40 | 0.33 | 0.61 |
| 63 | 7.02 | Mn 61% | 0.57 | 0.54 | 0.25 | 0.45 |
| 64 | 7.08 | Mn 72% | 0.63 | 0.24 | 0.30 | 0.39 |
| 65 | 7.17 | Mn 66% | 0.73 | 0.11 | 0.33 | 0.39 |
| 66 | 7.53 | Mn 71% | 0.75 | 0.31 | 0.33 | 0.46 |

Over the whole mesh, with the branches numbered by frequency at each wave vector:

| Branch | Range (THz) | Mean γ | Its standard deviation | Heat capacity at 300 K (k) | Mostly |
| --- | --- | --- | --- | --- | --- |
| 1 | 0.13 to 1.23 | 0.81 | 0.69 | 0.998 | Br 54% |
| 2 | 0.15 to 1.27 | 0.81 | 0.52 | 0.998 | Br 56% |
| 3 | 0.27 to 1.33 | 0.94 | 0.56 | 0.998 | Br 55% |
| 4 | 0.61 to 1.43 | 0.99 | 0.46 | 0.997 | Br 53% |
| 5 | 0.73 to 1.47 | 0.94 | 0.41 | 0.997 | Br 54% |
| 6 | 0.88 to 1.51 | 0.94 | 0.41 | 0.997 | Br 53% |
| 7 | 0.94 to 1.54 | 0.93 | 0.39 | 0.996 | Br 55% |
| 8 | 1.01 to 1.57 | 1.02 | 0.33 | 0.996 | Br 58% |
| 9 | 1.10 to 1.66 | 0.97 | 0.32 | 0.996 | Br 59% |
| 10 | 1.17 to 1.71 | 0.90 | 0.29 | 0.995 | Br 60% |
| 11 | 1.20 to 1.75 | 0.92 | 0.26 | 0.995 | Br 60% |
| 12 | 1.32 to 1.82 | 1.15 | 0.35 | 0.995 | Br 60% |
| 13 | 1.40 to 1.85 | 1.22 | 0.26 | 0.994 | Br 63% |
| 14 | 1.50 to 1.93 | 1.11 | 0.20 | 0.994 | Br 61% |
| 15 | 1.56 to 1.99 | 1.08 | 0.23 | 0.993 | Br 61% |
| 16 | 1.62 to 2.04 | 1.15 | 0.26 | 0.993 | Br 61% |
| 17 | 1.66 to 2.10 | 1.09 | 0.23 | 0.992 | Br 61% |
| 18 | 1.71 to 2.15 | 1.13 | 0.23 | 0.992 | Br 62% |
| 19 | 1.77 to 2.23 | 1.24 | 0.27 | 0.991 | Br 63% |
| 20 | 1.87 to 2.28 | 1.17 | 0.25 | 0.990 | Br 64% |
| 21 | 1.93 to 2.34 | 1.06 | 0.26 | 0.990 | Br 61% |
| 22 | 1.97 to 2.40 | 1.08 | 0.21 | 0.989 | Br 61% |
| 23 | 2.07 to 2.47 | 1.02 | 0.20 | 0.989 | Br 59% |
| 24 | 2.11 to 2.53 | 1.10 | 0.22 | 0.988 | Br 59% |
| 25 | 2.23 to 2.57 | 1.01 | 0.24 | 0.987 | Br 56% |
| 26 | 2.29 to 2.64 | 1.06 | 0.25 | 0.987 | Br 55% |
| 27 | 2.35 to 2.68 | 1.10 | 0.27 | 0.986 | Br 53% |
| 28 | 2.42 to 2.76 | 1.20 | 0.23 | 0.985 | Br 51% |
| 29 | 2.55 to 2.84 | 1.30 | 0.29 | 0.984 | Br 47% |
| 30 | 2.67 to 2.87 | 1.26 | 0.27 | 0.984 | Br 49% |
| 31 | 2.80 to 2.93 | 1.65 | 0.64 | 0.983 | Br 42% |
| 32 | 2.87 to 3.00 | 1.71 | 0.31 | 0.982 | Br 44% |
| 33 | 2.96 to 3.10 | 1.87 | 0.49 | 0.981 | K 40% |
| 34 | 3.03 to 3.16 | 2.02 | 0.36 | 0.980 | K 46% |
| 35 | 3.20 to 3.34 | 2.32 | 0.21 | 0.978 | K 62% |
| 36 | 3.27 to 3.43 | 2.22 | 0.23 | 0.977 | K 62% |
| 37 | 3.34 to 3.51 | 2.52 | 0.37 | 0.975 | K 66% |
| 38 | 3.41 to 3.65 | 1.75 | 0.28 | 0.974 | K 49% |
| 39 | 3.52 to 3.72 | 1.71 | 0.48 | 0.972 | K 52% |
| 40 | 3.62 to 3.81 | 1.85 | 0.36 | 0.971 | K 57% |
| 41 | 3.72 to 3.97 | 1.94 | 0.25 | 0.969 | K 69% |
| 42 | 3.81 to 4.02 | 2.02 | 0.19 | 0.968 | K 70% |
| 43 | 3.89 to 4.05 | 1.98 | 0.18 | 0.967 | K 65% |
| 44 | 3.95 to 4.15 | 1.62 | 0.16 | 0.966 | K 52% |
| 45 | 4.08 to 4.27 | 1.47 | 0.22 | 0.964 | K 43% |
| 46 | 4.13 to 4.37 | 1.37 | 0.11 | 0.963 | K 44% |
| 47 | 4.20 to 4.52 | 1.37 | 0.13 | 0.961 | K 46% |
| 48 | 4.36 to 4.58 | 0.88 | 0.43 | 0.958 | Br 36% |
| 49 | 4.44 to 4.75 | 0.99 | 0.26 | 0.957 | Br 41% |
| 50 | 4.67 to 4.95 | 0.71 | 0.07 | 0.952 | Br 43% |
| 51 | 4.70 to 5.05 | 0.76 | 0.13 | 0.951 | Br 34% |
| 52 | 4.81 to 5.06 | 0.80 | 0.12 | 0.949 | K 38% |
| 53 | 5.09 to 5.25 | 0.23 | 0.06 | 0.945 | Mn 54% |
| 54 | 5.33 to 5.52 | 0.14 | 0.09 | 0.940 | Mn 57% |
| 55 | 5.51 to 5.79 | 0.38 | 0.18 | 0.935 | Mn 48% |
| 56 | 5.69 to 5.95 | 0.41 | 0.16 | 0.930 | Mn 60% |
| 57 | 6.01 to 6.21 | 0.48 | 0.07 | 0.924 | Mn 60% |
| 58 | 6.24 to 6.36 | 0.65 | 0.05 | 0.920 | Mn 59% |
| 59 | 6.32 to 6.52 | 0.71 | 0.04 | 0.917 | Mn 63% |
| 60 | 6.37 to 6.68 | 0.57 | 0.07 | 0.914 | Mn 61% |
| 61 | 6.50 to 6.84 | 0.58 | 0.07 | 0.911 | Mn 61% |
| 62 | 6.56 to 6.99 | 0.57 | 0.10 | 0.908 | Mn 61% |
| 63 | 6.84 to 7.08 | 0.48 | 0.07 | 0.903 | Mn 68% |
| 64 | 6.93 to 7.22 | 0.50 | 0.09 | 0.901 | Mn 67% |
| 65 | 6.97 to 7.44 | 0.42 | 0.05 | 0.898 | Mn 69% |
| 66 | 7.07 to 7.53 | 0.43 | 0.03 | 0.893 | Mn 67% |

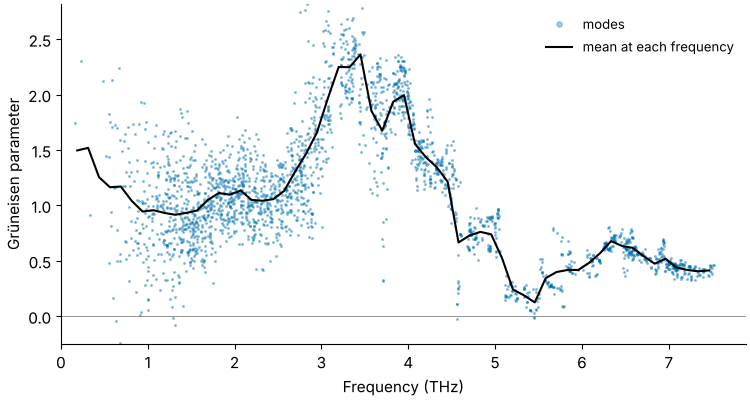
The volume Grüneisen parameters of 2,500 modes of S57 picked at random from the mesh, of which 11 lie outside the plot. A positive one softens as the crystal swells. Modes with a negative one hold 0.4% of the heat capacity at 300 K.

#### Expansion to first order

Warming at a fixed cell builds up a thermal pressure, positive in compression, whose slope with temperature is Σ c·γᵢ/V over the modes, where c is a mode's heat capacity. Letting the cell yield turns that into α = S·Σ c·γ/V. At 300 K, Cv = 2.9046 k per atom and V = 30.008 Å³ per atom, so Cv/V = 1.3364 MPa/K.

| Direction | γ, weighted by heat capacity | Thermal pressure's slope (MPa/K) | α (10⁻⁶/K) |
| --- | --- | --- | --- |
| xx | 1.073 | 1.434 | 18.49 |
| yy | 1.093 | 1.460 | 38.27 |
| zz | 1.212 | 1.619 | 31.41 |
| yz | −0.043 | −0.058 | −16.12 |
| xz | −0.004 | −0.005 | 5.24 |
| xy | −0.053 | −0.071 | −13.93 |

The first three add up to a volume coefficient of 88.2×10⁻⁶/K, and the shears are engineering strains. The tensor's principal values are 16.3, 26.3, 45.6×10⁻⁶/K. Zero-point motion alone swells the static cell by 0.67% in volume. The heat capacity at constant pressure adds T·V·α·C·α, which is 0.0881 k per atom at 300 K.

| T (K) | γ = αBV/Cv | α along a (10⁻⁶/K) | along b | along c | α volume | Volume over the static one (%) | Cp (J/(K mol of atoms)) |
| --- | --- | --- | --- | --- | --- | --- | --- |
| 30 | 1.180 | 3.45 | 12.97 | 5.36 | 25.95 | 0.697 | 6.799 |
| 40 | 1.211 | 5.91 | 17.76 | 9.69 | 38.21 | 0.729 | 9.764 |
| 50 | 1.219 | 8.10 | 21.57 | 13.46 | 48.37 | 0.773 | 12.285 |
| 75 | 1.201 | 12.00 | 27.65 | 19.79 | 65.11 | 0.917 | 16.841 |
| 100 | 1.177 | 14.29 | 30.81 | 23.15 | 74.07 | 1.092 | 19.600 |
| 125 | 1.161 | 15.67 | 32.58 | 25.04 | 79.15 | 1.284 | 21.304 |
| 150 | 1.150 | 16.53 | 33.64 | 26.17 | 82.24 | 1.486 | 22.407 |
| 200 | 1.137 | 17.50 | 34.78 | 27.39 | 85.59 | 1.907 | 23.698 |
| 250 | 1.131 | 17.98 | 35.34 | 27.99 | 87.24 | 2.339 | 24.418 |
| 300 | 1.127 | 18.26 | 35.65 | 28.33 | 88.17 | 2.778 | 24.883 |
| 350 | 1.125 | 18.43 | 35.84 | 28.53 | 88.74 | 3.220 | 25.221 |
| 400 | 1.124 | 18.54 | 35.97 | 28.67 | 89.11 | 3.665 | 25.488 |
| 450 | 1.123 | 18.62 | 36.06 | 28.76 | 89.37 | 4.111 | 25.712 |
| 500 | 1.122 | 18.68 | 36.12 | 28.83 | 89.56 | 4.559 | 25.910 |
| 600 | 1.121 | 18.75 | 36.20 | 28.92 | 89.80 | 5.456 | 26.259 |

Under 30 K the mesh is too coarse for the few modes that count. By 700 K the strain from warming has passed 1.7% in the mean or 3% in one direction, and a theory of first order gives no value.

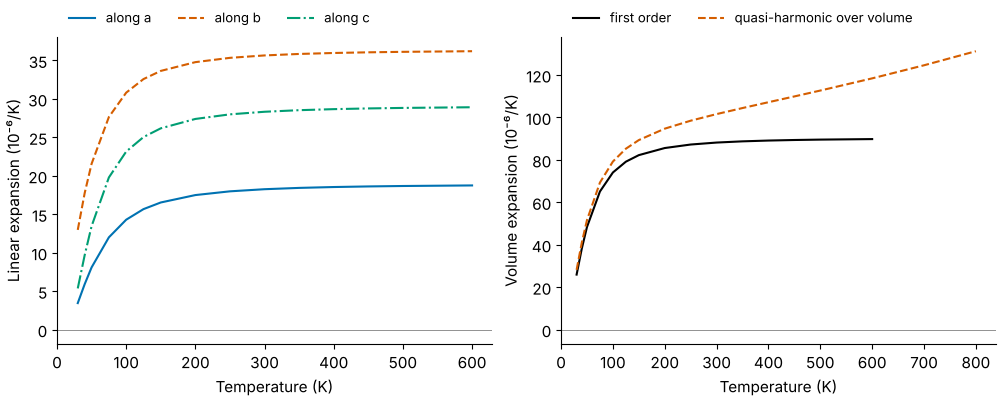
The coefficients of thermal expansion of S57, along the conventional cell's axes to first order (left) and of its volume (right). The first-order curves end before the strain from warming passes 1.7% in the mean or 3% in one direction. The quasi-harmonic curve ends where its least free energy leaves the volumes in the fit, or at 1,000 K.

#### The quasi-harmonic approximation over volume

At each of these volumes the cell's shape and the atoms were relaxed in the static potential, and the phonons were calculated again. Energies are in meV per atom, the static one being measured from the static minimum.

| Change (%) | Volume (Å³/atom) | Static energy | Static pressure (GPa) | Lowest mode (THz) | Mean (THz) | Phonons' free energy at 0 K | 300 K | 600 K | 900 K | In the fit |
| --- | --- | --- | --- | --- | --- | --- | --- | --- | --- | --- |
| −3.5 | 28.958 | 2.13 | 0.676 | 0.13 | 3.598 | 22.32 | −53.74 | −217.03 | −420.46 | yes |
| −2.0 | 29.408 | 0.67 | 0.367 | 0.13 | 3.540 | 21.96 | −55.15 | −219.79 | −424.57 | yes |
| −1.0 | 29.708 | 0.16 | 0.177 | 0.13 | 3.504 | 21.74 | −56.06 | −221.58 | −427.25 | yes |
| 0.0 | 30.008 | 0.00 | 0.000 | 0.13 | 3.468 | 21.52 | −56.98 | −223.38 | −429.94 | yes |
| 1.0 | 30.308 | 0.16 | −0.165 | 0.13 | 3.434 | 21.31 | −57.86 | −225.11 | −432.52 | yes |
| 2.0 | 30.608 | 0.61 | −0.319 | 0.13 | 3.401 | 21.10 | −58.77 | −226.89 | −435.19 | yes |
| 3.5 | 31.058 | 1.81 | −0.528 | 0.12 | 3.353 | 20.80 | −60.08 | −229.48 | −439.07 | yes |
| 5.0 | 31.508 | 3.56 | −0.712 | 0.12 | 3.308 | 20.52 | −61.38 | −232.04 | −442.89 | yes |
| 7.0 | 32.108 | 6.62 | −0.926 | 0.12 | 3.254 | 20.19 | −62.93 | −235.10 | −447.46 | yes |
| 9.5 | 32.859 | 11.55 | −1.169 | 0.12 | 3.184 | 19.75 | −65.11 | −239.39 | −453.89 | yes |

The static energy is fitted by a third-order Birch–Murnaghan curve, which gives the calculated pressures within 0.02 GPa, and the phonons' free energy by a parabola, which misses it at 300 K by at most 0.095 meV per atom. Their sum F is least at the equilibrium volume. There B = V·∂²F/∂V², α = (∂s/∂V)/B with s the entropy, and Cp = Cv + T·V·B·α².

| T (K) | Volume (Å³/atom) | B (GPa) | α volume (10⁻⁶/K) | The same to first order | Cp (J/(K mol of atoms)) |
| --- | --- | --- | --- | --- | --- |
| 0 | 30.2099 | 16.7 | 0.0 | 0.0 | 0.000 |
| 50 | 30.2440 | 16.5 | 51.6 | 48.4 | 12.396 |
| 75 | 30.2908 | 16.3 | 69.3 | 65.1 | 16.950 |
| 100 | 30.3474 | 16.2 | 79.2 | 74.1 | 19.701 |
| 125 | 30.4098 | 16.0 | 85.3 | 79.2 | 21.400 |
| 150 | 30.4761 | 15.8 | 89.3 | 82.2 | 22.502 |
| 200 | 30.6175 | 15.4 | 94.7 | 85.6 | 23.800 |
| 250 | 30.7658 | 15.0 | 98.5 | 87.2 | 24.537 |
| 300 | 30.9199 | 14.6 | 101.6 | 88.2 | 25.029 |
| 350 | 31.0798 | 14.2 | 104.4 | 88.7 | 25.401 |
| 400 | 31.2446 | 13.8 | 107.2 | 89.1 | 25.711 |
| 450 | 31.4143 | 13.4 | 109.9 | 89.4 | 25.988 |
| 500 | 31.5899 | 13.0 | 112.7 | 89.6 | 26.246 |
| 600 | 31.9566 | 12.2 | 118.4 | 89.8 | 26.741 |
| 700 | 32.3477 | 11.5 | 124.6 | none | 27.239 |
| 800 | 32.7631 | 10.7 | 131.2 | none | 27.759 |

By 900 K the least free energy has left the volumes in the fit, and no value is given.

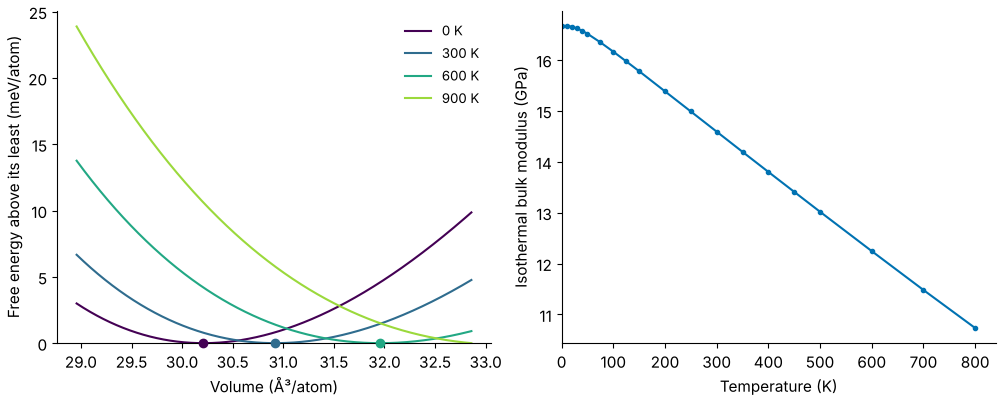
The fitted quasi-harmonic free energy of S57 against volume, each curve measured from its own lowest value, with a dot on each minimum that lies inside the range (left). The bulk modulus is the curvature at the minimum (right).

#### Error bars

The first-order calculation was repeated with a supercell of 616 atoms, a mesh of 14×6×4 and strains of ±1.0%. Its lowest mode is 0.16 THz. At 300 K the two runs give the following.

| Run | α along a (10⁻⁶/K) | along b | along c | α volume | γ = αBV/Cv | Static B (GPa) | Cp (J/(K mol of atoms)) | Entropy (J/(K mol of atoms)) |
| --- | --- | --- | --- | --- | --- | --- | --- | --- |
| Main | 18.26 | 35.65 | 28.33 | 88.17 | 1.13 | 17.09 | 24.88 | 44.08 |
| Repeated | 18.47 | 35.08 | 29.67 | 88.80 | 1.14 | 17.12 | 24.89 | 44.08 |

The fit over volume was repeated without an outer volume.

| Fit | B (GPa) | α volume (10⁻⁶/K) |
| --- | --- | --- |
| All volumes | 14.59 | 101.58 |
| Without the smallest | 14.56 | 101.70 |
| Without the largest | 14.79 | 99.22 |

| Value | Source | Arithmetic | Change |
| --- | --- | --- | --- |
| Volume expansion, first order (10⁻⁶/K) | supercell, mesh and strain | 88.80 − 88.17 | 0.63 |
| Volume expansion, first order (10⁻⁶/K) | the two theories | 101.58 − 88.17 | 13.41 |
| Volume expansion, quasi-harmonic over volume (10⁻⁶/K) | the two theories | 88.17 − 101.58 | −13.41 |
| Volume expansion, quasi-harmonic over volume (10⁻⁶/K) | the fit's range | 99.22 − 101.58 | −2.36 |
| Grüneisen parameter, αBV/Cv | supercell, mesh and strain | 1.14 − 1.13 | 0.01 |
| Grüneisen parameter, αBV/Cv | the two theories | 13.41 × 0.0128, which is BV/Cv in 10⁶ K | 0.17 |
| Cp (J/(K mol of atoms)) | supercell, mesh and strain | 24.89 − 24.88 | 0.01 |
| Cp (J/(K mol of atoms)) | the expansion's bar | 2 × 13.42/88.17 × 0.73, which is Cp − Cv | 0.22 |
| Vibrational entropy (J/(K mol of atoms)) | supercell, mesh and strain | 44.08 − 44.08 | 0.00 |
| Static bulk modulus (GPa) | supercell, mesh and strain | 17.12 − 17.09 | 0.03 |
| Bulk modulus, quasi-harmonic over volume (GPa) | the fit's range | 14.79 − 14.59 | 0.20 |

A value's bar is the root of the sum of the squares of its changes, and at least one in the last place that is printed.

### The polymorph's values

| At 300 K | Value | Error bar | The bar covers |
| --- | --- | --- | --- |
| Volume expansion, first order (10⁻⁶/K) | 88.2 | ±13.4 | supercell, mesh and strain; the two theories |
| Volume expansion, quasi-harmonic over volume (10⁻⁶/K) | 101.6 | ±13.6 | the two theories; the fit's range |
| Grüneisen parameter, αBV/Cv | 1.13 | ±0.17 | supercell, mesh and strain; the two theories |
| Cp (J/(K mol of atoms)) | 24.88 | ±0.22 | supercell, mesh and strain; the expansion's bar |
| Vibrational entropy (J/(K mol of atoms)) | 44.08 | ±0.01 | supercell, mesh and strain |
| Static bulk modulus (GPa) | 17.1 | ±0.1 | supercell, mesh and strain |
| Bulk modulus, quasi-harmonic over volume (GPa) | 14.6 | ±0.2 | the fit's range |
| Cp (J/(g K)) | 0.384 | ±0.003 | supercell, mesh and strain; the expansion's bar |
| Debye temperature of the hot limit, from the mean square frequency (K) | 244 | not calculated | nothing |

The linear expansion of S57 at 300 K, to first order and in 10⁻⁶/K, is:

| Run | Along a | Along b | Along c | Least principal value | Middle | Greatest |
| --- | --- | --- | --- | --- | --- | --- |
| Main | 18.3 | 35.7 | 28.3 | 16.3 | 26.3 | 45.6 |
| Repeated with other settings | 18.5 | 35.1 | 29.7 | 16.7 | 27.5 | 44.6 |

As a test, six supercells were drawn from the harmonic phonons' own distribution of displacements, with zero-point motion. This is the rms force that the harmonic constants miss in them, as a share of the whole, at the first of 100, 300 and 600 K where it passes 40%. The test's supercell is smaller than the phonons', and has harmonic constants of its own. A large share need not shift an element's mean frequency much.

| T (K) | All atoms of S57 | K | Mn | Se | Br |
| --- | --- | --- | --- | --- | --- |
| 300 | 33% | 41% | 30% | 27% | 35% |
| 600 | 52% | 62% | 49% | 43% | 53% |

No bar covers anharmonicity beyond the quasi-harmonic level or the functional's error. For these phonons DFT's structure of S57 was relaxed afresh in the learned potential, which changed it by 0.7% in volume and up to 1.20 Å in an atom's place. The phonons are those of the result, which can differ from the search's structure too. The potential has no spins, so magnetic order, its heat capacity and its coupling to the lattice are left out. In S57 52% of the rms force at 600 K isn't harmonic, so its values at that temperature and above are rough. For K in S57 41% of the rms force isn't harmonic at 300 K, so that element's motion is rough from there. No separate long-range electric term is added to the phonons, so the splitting of longitudinal from transverse optical modes is missing at Γ and rough near it. Values above room temperature assume that the phase survives.

Relaxed in the learned potential, S57 has the same structure as S21, with no atom over 0.01 Å from its counterpart. So these values are that one structure's, and can't tell those polymorphs apart.

## Thermal conductivity of the lattice of polymorph S57

The phonons here are calculated in the learned interatomic potential that was used for the structure search.

Phonons carry heat in two ways. Each mode travels as a particle until it is scattered, which gives κ = Σ c·v·v·τ/V from its heat capacity c, group velocity v and lifetime τ. Where branches lie closer together than their widths, heat also passes between them like a wave. That second part, the coherence, comes from the terms of the Green–Kubo formula that join two different branches at one wave vector, each weighted by a Lorentzian of their difference in frequency with the sum of their widths. It is negligible in simple crystals, but its share grows with temperature, and it can dominate in large or soft cells. Both need the modes' widths, and so the cubic part of the energy.

### Polymorph S57

The structure (22 atoms in the primitive cell) is at rest in the potential, and its harmonic constants come from a supercell of 1452 atoms.

#### How anharmonic it is

Six supercells were drawn at each temperature from the harmonic phonons' own distribution of displacements, with zero-point motion and without modes under 0.3 THz. The measure is the rms of the force that the harmonic constants miss, over the rms of the whole force. The test's supercell is smaller than the phonons', and has harmonic constants of its own. Perturbation theory is taken here to be rough where that passes 0.4.

| T (K) | All atoms | K | Mn | Se | Br |
| --- | --- | --- | --- | --- | --- |
| 100 | 0.196 | 0.247 | 0.187 | 0.160 | 0.206 |
| 300 | 0.330 | 0.415 | 0.295 | 0.275 | 0.353 |
| 600 | 0.517 | 0.618 | 0.489 | 0.426 | 0.532 |

#### Third-order force constants

Each atom of the primitive cell was moved by ±0.03 Å along each axis, together with each atom within 6.57 Å of it, in a supercell of 110 atoms. That took 30,672 supercells. From the force F on a third atom, Φ = −[F(+,+) − F(+,−) − F(−,+) + F(−,−)]/(4h²), where h is the step. The constants were kept for the 17,074 ordered sets of three atoms, the first in the primitive cell, that all lie within that range of one another. They should not depend on the order of the three, and averaging over the orders changed them by 0.96%. They should also sum to zero over any one atom, since moving the whole crystal costs nothing. The cut-off breaks that rule slightly, and restoring it changed them by 0.63%.

#### Widths

A mode decays into two others, or merges with one, at a rate given by the golden rule, and its width is that rate over 2π. The sum runs over a mesh of 312 wave vectors, of which 158 are distinct, with tetrahedra for the conservation of energy. Natural isotopes add a width that doesn't depend on temperature. Widths here are full widths in THz, and a lifetime is τ = 1/(2π × width). These are the optical modes at Γ. The rule fails for a mode that is wider than its frequency, and overstates the isotopes' width in a flat branch. No separate long-range electric term is added to the phonons, so the splitting of longitudinal from transverse optical modes is missing at Γ and rough near it.

| Mode | THz | Width at 100 K | 300 K | 600 K | From isotopes | Lifetime at 300 K (ps) |
| --- | --- | --- | --- | --- | --- | --- |
| 4 | 0.71 | 0.0117 | 0.0378 | 0.0762 | 0.0000 | 4.21 |
| 5 | 0.83 | 0.0184 | 0.0610 | 0.1232 | 0.0000 | 2.61 |
| 6 | 0.98 | 0.0153 | 0.0494 | 0.0995 | 0.0001 | 3.22 |
| 7 | 1.02 | 0.0113 | 0.0379 | 0.0767 | 0.0001 | 4.19 |
| 8 | 1.08 | 0.0159 | 0.0531 | 0.1075 | 0.0001 | 2.99 |
| 9 | 1.14 | 0.0268 | 0.0886 | 0.1788 | 0.0001 | 1.79 |
| 10 | 1.18 | 0.0142 | 0.0477 | 0.0966 | 0.0001 | 3.33 |
| 11 | 1.31 | 0.0181 | 0.0627 | 0.1273 | 0.0002 | 2.53 |
| 12 | 1.37 | 0.0222 | 0.0729 | 0.1471 | 0.0002 | 2.18 |
| 13 | 1.52 | 0.0385 | 0.1260 | 0.2542 | 0.0003 | 1.26 |
| 14 | 1.57 | 0.0202 | 0.0671 | 0.1356 | 0.0002 | 2.37 |
| 15 | 1.58 | 0.0226 | 0.0749 | 0.1513 | 0.0002 | 2.12 |
| 16 | 1.64 | 0.0284 | 0.0950 | 0.1921 | 0.0002 | 1.67 |
| 17 | 1.72 | 0.0219 | 0.0731 | 0.1478 | 0.0003 | 2.17 |
| 18 | 1.75 | 0.0212 | 0.0700 | 0.1414 | 0.0002 | 2.27 |
| 19 | 1.76 | 0.0225 | 0.0740 | 0.1495 | 0.0003 | 2.14 |
| 20 | 1.88 | 0.0245 | 0.0814 | 0.1645 | 0.0003 | 1.95 |
| 21 | 1.95 | 0.0286 | 0.0934 | 0.1884 | 0.0003 | 1.70 |
| 22 | 2.02 | 0.0285 | 0.0929 | 0.1873 | 0.0003 | 1.71 |
| 23 | 2.08 | 0.0281 | 0.0927 | 0.1872 | 0.0004 | 1.71 |
| 24 | 2.10 | 0.0277 | 0.0893 | 0.1800 | 0.0005 | 1.77 |
| 25 | 2.26 | 0.0255 | 0.0820 | 0.1651 | 0.0005 | 1.93 |
| 26 | 2.35 | 0.0362 | 0.1171 | 0.2360 | 0.0005 | 1.35 |
| 27 | 2.38 | 0.0307 | 0.0984 | 0.1982 | 0.0007 | 1.61 |
| 28 | 2.51 | 0.0418 | 0.1358 | 0.2738 | 0.0008 | 1.17 |
| 29 | 2.63 | 0.0659 | 0.2069 | 0.4158 | 0.0006 | 0.767 |
| 30 | 2.79 | 0.0396 | 0.1206 | 0.2417 | 0.0008 | 1.31 |
| 31 | 2.81 | 0.1028 | 0.3094 | 0.6192 | 0.0005 | 0.514 |
| 32 | 2.91 | 0.0591 | 0.1817 | 0.3645 | 0.0013 | 0.870 |
| 33 | 3.03 | 0.0639 | 0.1940 | 0.3886 | 0.0039 | 0.804 |
| 34 | 3.08 | 0.0667 | 0.2021 | 0.4047 | 0.0014 | 0.782 |
| 35 | 3.22 | 0.0551 | 0.1656 | 0.3313 | 0.0040 | 0.938 |
| 36 | 3.27 | 0.0516 | 0.1558 | 0.3118 | 0.0007 | 1.02 |
| 37 | 3.35 | 0.0814 | 0.2446 | 0.4895 | 0.0028 | 0.643 |
| 38 | 3.43 | 0.0638 | 0.1894 | 0.3786 | 0.0019 | 0.832 |
| 39 | 3.53 | 0.0559 | 0.1689 | 0.3382 | 0.0002 | 0.941 |
| 40 | 3.64 | 0.0766 | 0.2270 | 0.4536 | 0.0023 | 0.694 |
| 41 | 3.74 | 0.0888 | 0.2608 | 0.5208 | 0.0056 | 0.597 |
| 42 | 3.81 | 0.1047 | 0.3042 | 0.6067 | 0.0011 | 0.521 |
| 43 | 3.91 | 0.0672 | 0.1967 | 0.3927 | 0.0035 | 0.795 |
| 44 | 3.95 | 0.1087 | 0.3212 | 0.6416 | 0.0043 | 0.489 |
| 45 | 4.07 | 0.0794 | 0.2347 | 0.4690 | 0.0013 | 0.674 |
| 46 | 4.14 | 0.0768 | 0.2270 | 0.4535 | 0.0033 | 0.691 |
| 47 | 4.20 | 0.0670 | 0.1953 | 0.3897 | 0.0036 | 0.800 |
| 48 | 4.48 | 0.0657 | 0.1978 | 0.3960 | 0.0067 | 0.778 |
| 49 | 4.60 | 0.1067 | 0.3028 | 0.6024 | 0.0009 | 0.524 |
| 50 | 4.71 | 0.0734 | 0.2172 | 0.4343 | 0.0286 | 0.647 |
| 51 | 4.75 | 0.0827 | 0.2366 | 0.4710 | 0.0048 | 0.659 |
| 52 | 4.82 | 0.0735 | 0.2144 | 0.4279 | 0.0040 | 0.729 |
| 53 | 5.14 | 0.0543 | 0.1566 | 0.3121 | 0.0027 | 0.999 |
| 54 | 5.51 | 0.0670 | 0.1987 | 0.3972 | 0.0062 | 0.777 |
| 55 | 5.66 | 0.0303 | 0.0944 | 0.1896 | 0.0006 | 1.68 |
| 56 | 5.69 | 0.1144 | 0.3220 | 0.6400 | 0.0043 | 0.488 |
| 57 | 6.08 | 0.0315 | 0.0879 | 0.1747 | 0.0021 | 1.77 |
| 58 | 6.29 | 0.0321 | 0.0876 | 0.1734 | 0.0044 | 1.73 |
| 59 | 6.38 | 0.0436 | 0.1187 | 0.2350 | 0.0030 | 1.31 |
| 60 | 6.44 | 0.0456 | 0.1233 | 0.2439 | 0.0008 | 1.28 |
| 61 | 6.80 | 0.0295 | 0.0781 | 0.1542 | 0.0012 | 2.01 |
| 62 | 6.88 | 0.0583 | 0.1532 | 0.3020 | 0.0008 | 1.03 |
| 63 | 7.02 | 0.0535 | 0.1393 | 0.2743 | 0.0031 | 1.12 |
| 64 | 7.08 | 0.0524 | 0.1373 | 0.2707 | 0.0006 | 1.15 |
| 65 | 7.17 | 0.0353 | 0.0920 | 0.1811 | 0.0018 | 1.70 |
| 66 | 7.53 | 0.0490 | 0.1271 | 0.2501 | 0.0000 | 1.25 |

Over the whole mesh at 300 K, with the branches numbered by frequency and the means weighted by heat capacity:

| Branch | Mean THz | Heat capacity (kJ/(m³ K)) | Mean speed (km/s) | Mean width (THz) | Particle conductivity (mW/(m K)) |
| --- | --- | --- | --- | --- | --- |
| 1 | 0.84 | 20.8 | 0.812 | 0.0444 | 39.4 |
| 2 | 0.90 | 20.8 | 0.806 | 0.0415 | 46.3 |
| 3 | 1.00 | 20.8 | 0.734 | 0.0429 | 32.6 |
| 4 | 1.08 | 20.9 | 0.699 | 0.0476 | 19.3 |
| 5 | 1.17 | 20.9 | 0.614 | 0.0482 | 11.4 |
| 6 | 1.23 | 20.8 | 0.556 | 0.0502 | 8.4 |
| 7 | 1.29 | 20.8 | 0.546 | 0.0518 | 8.3 |
| 8 | 1.35 | 20.8 | 0.507 | 0.0584 | 6.4 |
| 9 | 1.42 | 20.8 | 0.507 | 0.0587 | 6.0 |
| 10 | 1.47 | 20.8 | 0.478 | 0.0596 | 5.1 |
| 11 | 1.53 | 20.8 | 0.504 | 0.0629 | 5.3 |
| 12 | 1.59 | 20.8 | 0.470 | 0.0669 | 4.6 |
| 13 | 1.66 | 20.8 | 0.440 | 0.0746 | 3.6 |
| 14 | 1.73 | 20.8 | 0.402 | 0.0739 | 2.9 |
| 15 | 1.79 | 20.8 | 0.388 | 0.0815 | 2.4 |
| 16 | 1.84 | 20.8 | 0.386 | 0.0861 | 2.3 |
| 17 | 1.91 | 20.8 | 0.429 | 0.0891 | 3.0 |
| 18 | 1.97 | 20.7 | 0.444 | 0.0945 | 3.1 |
| 19 | 2.05 | 20.7 | 0.442 | 0.0989 | 3.1 |
| 20 | 2.12 | 20.7 | 0.404 | 0.0953 | 2.7 |
| 21 | 2.18 | 20.7 | 0.404 | 0.0929 | 2.7 |
| 22 | 2.24 | 20.7 | 0.415 | 0.0989 | 2.6 |
| 23 | 2.32 | 20.7 | 0.388 | 0.1018 | 2.1 |
| 24 | 2.38 | 20.7 | 0.406 | 0.1081 | 2.4 |
| 25 | 2.44 | 20.6 | 0.376 | 0.1103 | 2.2 |
| 26 | 2.50 | 20.6 | 0.380 | 0.1181 | 2.3 |
| 27 | 2.56 | 20.6 | 0.338 | 0.1272 | 1.6 |
| 28 | 2.63 | 20.6 | 0.322 | 0.1469 | 1.3 |
| 29 | 2.72 | 20.6 | 0.353 | 0.1599 | 1.3 |
| 30 | 2.79 | 20.6 | 0.261 | 0.1529 | 0.7 |
| 31 | 2.87 | 20.6 | 0.220 | 0.1936 | 0.4 |
| 32 | 2.93 | 20.5 | 0.226 | 0.1935 | 0.4 |
| 33 | 3.02 | 20.5 | 0.259 | 0.2035 | 0.4 |
| 34 | 3.10 | 20.5 | 0.204 | 0.2104 | 0.2 |
| 35 | 3.26 | 20.4 | 0.215 | 0.2137 | 0.3 |
| 36 | 3.34 | 20.4 | 0.243 | 0.2073 | 0.4 |
| 37 | 3.44 | 20.4 | 0.190 | 0.2389 | 0.2 |
| 38 | 3.54 | 20.4 | 0.235 | 0.2299 | 0.4 |
| 39 | 3.64 | 20.3 | 0.210 | 0.2295 | 0.3 |
| 40 | 3.72 | 20.3 | 0.214 | 0.2578 | 0.3 |
| 41 | 3.84 | 20.3 | 0.238 | 0.2926 | 0.3 |
| 42 | 3.90 | 20.2 | 0.228 | 0.3132 | 0.2 |
| 43 | 3.97 | 20.2 | 0.176 | 0.2886 | 0.1 |
| 44 | 4.05 | 20.2 | 0.251 | 0.2576 | 0.3 |
| 45 | 4.15 | 20.2 | 0.254 | 0.2411 | 0.4 |
| 46 | 4.23 | 20.1 | 0.271 | 0.2269 | 0.4 |
| 47 | 4.35 | 20.1 | 0.346 | 0.2248 | 0.7 |
| 48 | 4.47 | 20.0 | 0.284 | 0.2269 | 0.5 |
| 49 | 4.56 | 20.0 | 0.375 | 0.2332 | 1.1 |
| 50 | 4.79 | 19.9 | 0.232 | 0.1861 | 0.6 |
| 51 | 4.85 | 19.9 | 0.362 | 0.2057 | 1.0 |
| 52 | 4.96 | 19.8 | 0.240 | 0.2466 | 0.3 |
| 53 | 5.17 | 19.8 | 0.251 | 0.1864 | 0.4 |
| 54 | 5.42 | 19.7 | 0.213 | 0.1889 | 0.3 |
| 55 | 5.65 | 19.5 | 0.314 | 0.2179 | 0.7 |
| 56 | 5.86 | 19.4 | 0.284 | 0.1420 | 1.0 |
| 57 | 6.12 | 19.3 | 0.246 | 0.1243 | 0.6 |
| 58 | 6.29 | 19.2 | 0.108 | 0.1122 | 0.1 |
| 59 | 6.42 | 19.2 | 0.298 | 0.1065 | 1.2 |
| 60 | 6.51 | 19.1 | 0.345 | 0.1056 | 1.4 |
| 61 | 6.64 | 19.1 | 0.291 | 0.1054 | 1.0 |
| 62 | 6.77 | 19.0 | 0.391 | 0.0938 | 2.9 |
| 63 | 6.94 | 18.9 | 0.227 | 0.1081 | 0.7 |
| 64 | 7.04 | 18.8 | 0.275 | 0.1082 | 1.0 |
| 65 | 7.14 | 18.8 | 0.427 | 0.1299 | 1.9 |
| 66 | 7.32 | 18.7 | 0.408 | 0.1248 | 1.6 |

The heat capacity comes to 1.34 MJ/(m³ K), and the last column to 0.260 W/(m K). The mean mode moves at 0.36 km/s and has a width of 0.14 THz, against a mean spacing between branches of 7.53/66 = 0.11 THz. Weighted by the particle conductivity, the median speed is 0.91 km/s, the median lifetime 3.7 ps and the median mean free path 3.2 nm.

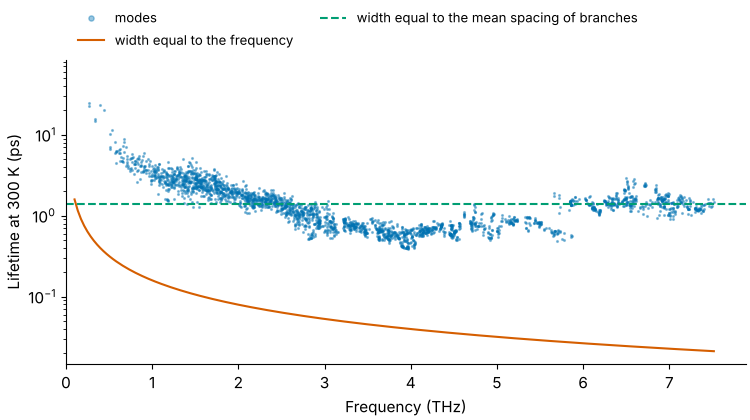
The lifetimes at 300 K of 2,500 modes of S57, picked at random from the mesh's distinct wave vectors. Modes below the dashed line overlap their neighbours, as do some above it where branches crowd. Below the solid line a mode would hardly oscillate, and none of those drawn lies there.

#### The conductivity

Conductivities are in W/(m K). x, y and z are the Cartesian axes in which the conventional cell's unit vectors are a = (1.000, 0.009, −0.021), b = (0.160, 0.987, −0.005), c = (0.022, 0.219, 0.975).

| T (K) | xx | yy | zz | yz | xz | xy | Mean as particles | Mean between branches | Mean in total | Width ÷ frequency, capped at 100%, mean by heat capacity |
| --- | --- | --- | --- | --- | --- | --- | --- | --- | --- | --- |
| 50 | 3.694 | 1.029 | 0.891 | 0.063 | −0.091 | 0.103 | 1.833 | 0.039 | 1.871 | 0.7% |
| 100 | 1.724 | 0.513 | 0.437 | 0.025 | −0.040 | 0.043 | 0.797 | 0.095 | 0.891 | 1.5% |
| 150 | 1.213 | 0.392 | 0.339 | 0.017 | −0.027 | 0.029 | 0.521 | 0.127 | 0.648 | 2.3% |
| 200 | 0.970 | 0.339 | 0.298 | 0.014 | −0.020 | 0.022 | 0.390 | 0.146 | 0.536 | 3.0% |
| 300 | 0.731 | 0.293 | 0.264 | 0.012 | −0.014 | 0.015 | 0.260 | 0.170 | 0.429 | 4.6% |
| 400 | 0.611 | 0.272 | 0.250 | 0.011 | −0.010 | 0.012 | 0.195 | 0.183 | 0.378 | 6.1% |
| 500 | 0.538 | 0.261 | 0.243 | 0.010 | −0.008 | 0.009 | 0.156 | 0.192 | 0.347 | 7.6% |
| 600 | 0.490 | 0.255 | 0.239 | 0.009 | −0.006 | 0.008 | 0.130 | 0.198 | 0.328 | 9.1% |
| 750 | 0.440 | 0.249 | 0.235 | 0.008 | −0.004 | 0.006 | 0.104 | 0.204 | 0.308 | 11.4% |
| 900 | 0.406 | 0.245 | 0.233 | 0.008 | −0.003 | 0.005 | 0.087 | 0.208 | 0.295 | 13.6% |

At 300 K the principal values are 0.259, 0.297 and 0.732, and the terms between branches give 40% of the mean. From 300 to 600 K the mean goes as T to the power −0.39, where particles with a classical heat capacity would give −1. The value at 50 K hangs on few modes, and is the least sure.

With the heat capacity C, the mean conductivity gives the diffusivity κ/C, which sets how fast a change of temperature spreads, and the effusivity √(κC), which sets how much heat a surface takes up.

| T (K) | κ (W/(m K)) | C (MJ/(m³ K)) | Diffusivity (mm²/s) | Effusivity (W √s/(m² K)) |
| --- | --- | --- | --- | --- |
| 100 | 0.891 | 1.07 | 0.829 | 980 |
| 300 | 0.429 | 1.34 | 0.321 | 760 |
| 600 | 0.328 | 1.37 | 0.239 | 670 |

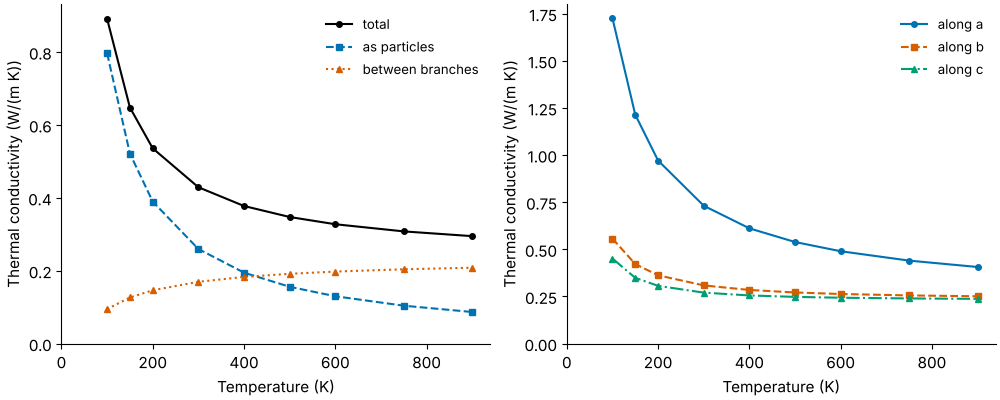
The lattice's thermal conductivity of S57, from the first run (on a mesh, with Lorentzian lines), as the mean over directions with its two parts (left), and in total along the conventional cell's axes (right).

#### Which phonons carry it

| Frequency (THz) | Particle conductivity at 300 K (mW/(m K)) |
| --- | --- |
| 0.00 to 0.38 | 25.6 |
| 0.38 to 0.75 | 69.0 |
| 0.75 to 1.13 | 49.1 |
| 1.13 to 1.51 | 41.1 |
| 1.51 to 1.88 | 21.4 |
| 1.88 to 2.26 | 15.7 |
| 2.26 to 2.64 | 11.3 |
| 2.64 to 3.01 | 3.0 |
| 3.01 to 3.39 | 1.2 |
| 3.39 to 3.77 | 1.2 |
| 3.77 to 4.14 | 1.2 |
| 4.14 to 4.52 | 1.9 |
| 4.52 to 4.90 | 2.3 |
| 4.90 to 5.27 | 1.2 |
| 5.27 to 5.65 | 0.5 |
| 5.65 to 6.02 | 1.6 |
| 6.02 to 6.40 | 1.1 |
| 6.40 to 6.78 | 5.1 |
| 6.78 to 7.15 | 3.4 |
| 7.15 to 7.53 | 2.7 |

| Mean free path up to (nm) | Share of the particle conductivity |
| --- | --- |
| 0.12 | 0.2% |
| 0.24 | 1.7% |
| 0.48 | 5.5% |
| 0.96 | 15.4% |
| 1.9 | 33.4% |
| 3.9 | 55.5% |
| 7.7 | 69.2% |
| 15 | 79.0% |
| 31 | 89.7% |

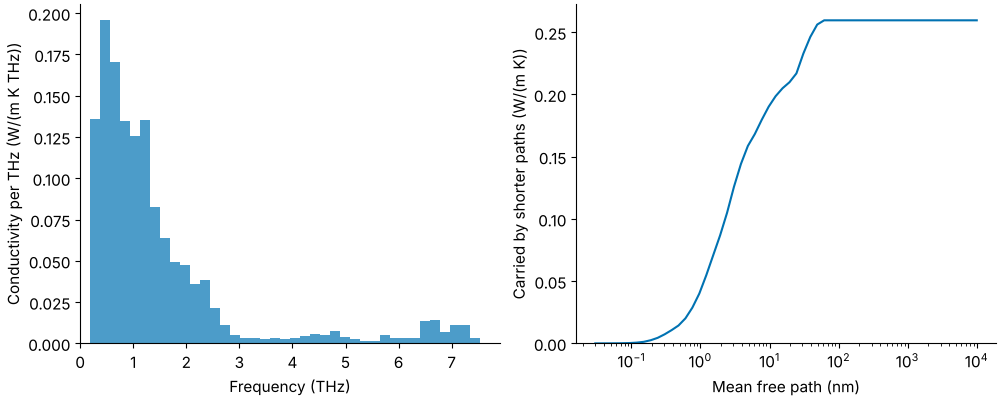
Which phonons of S57 carry the particle part of the conductivity at 300 K, by frequency (left) and accumulated over mean free path (right). Half of it comes from under 1.0 THz, and half from paths shorter than 3.2 nm.

Walls a distance L apart add a rate of about v/L to each mode. This is the mean conductivity with them, taking the terms between branches as unchanged, beside that of an isotopically pure crystal.

| T (K) | Large crystal | L = 10 nm | L = 30 nm | L = 100 nm | L = 1,000 nm | No isotopes |
| --- | --- | --- | --- | --- | --- | --- |
| 100 | 0.891 | 0.445 | 0.599 | 0.739 | 0.867 | 0.899 |
| 300 | 0.429 | 0.343 | 0.382 | 0.410 | 0.427 | 0.430 |
| 600 | 0.328 | 0.298 | 0.313 | 0.322 | 0.327 | 0.328 |

#### Convergence

At 300 K, as means over directions in W/(m K):

| Run | Wave vectors | Range of the constants (Å) | As particles | Between branches | Total |
| --- | --- | --- | --- | --- | --- |
| Main | 312 | 6.57 | 0.260 | 0.170 | 0.429 |
| Coarser mesh | 120 | 6.57 | 0.238 | 0.170 | 0.408 |
| Coarser mesh and shorter range | 120 | 5.39 | 0.227 | 0.171 | 0.398 |

The runs' differences give an error bar on the mean at 300 K. Where the finer mesh gives more, what a mesh misses is taken to go as its spacing.

| Source | Arithmetic | Change (W/(m K)) |
| --- | --- | --- |
| Mesh, carried on to an endless one | (0.429 − 0.408)/(∛(312/120) − 1) | 0.056 |
| Range of the constants | 0.398 − 0.408 | −0.010 |

The root of the sum of their squares is 0.057 W/(m K).

A finite mesh misses the longest sound waves, and relaxation times treat collisions that keep the crystal momentum as if they resisted the flow. Both tend to make the value too low, and leaving out four-phonon scattering and defects makes it too high.

### The polymorph's values

At 300 K the mean is 0.43 ± 0.06 W/(m K). That bar is the mean's alone, and covers the mesh and the range of the third-order constants, but those constants weren't tested against DFT for S57. It doesn't cover the harmonic supercell's size, four-phonon scattering, the shift of frequencies with temperature or defects, which may matter more.

At 300 K S57 conducts 0.731, 0.309 and 0.270 W/(m K) along its conventional axes a, b and c. Half of its particle part comes from mean free paths under 3.2 nm, and grains of 30 nm would bring the mean down to 0.382 W/(m K).

For these phonons DFT's structure of S57 was relaxed afresh in the learned potential, which changed it by 0.7% in volume and up to 1.20 Å in an atom's place. The phonons are those of the result, which can differ from the search's structure too. The potential has no spins, so magnetic order, its heat capacity and its coupling to the lattice are left out. In S57 52% of the rms force at 600 K isn't harmonic, so its values at that temperature and above are rough. For K in S57 41% of the rms force isn't harmonic at 300 K, so that element's motion is rough from there. No separate long-range electric term is added to the phonons, so the splitting of longitudinal from transverse optical modes is missing at Γ and rough near it. The values are for a perfect crystal, and assume that the phase survives at each temperature.

Relaxed in the learned potential, S57 has the same structure as S21, with no atom over 0.01 Å from its counterpart. So these values are that one structure's, and can't tell those polymorphs apart.



Further known sources of error: the mesh of k-points or wave vectors.

## Inelastic neutron scattering of polymorph S57

The phonons here are calculated in the learned interatomic potential that was used for the structure search.

A neutron that creates a phonon loses that phonon's energy, so the scattering at each momentum transfer Q maps the spectrum. For one mode of angular frequency ω and eigenvector e, the strength is |Σ b·exp(−Q·U·Q/2)·(Q·e)/√m|²·(n + 1)·ħ/(2ω). Σ runs over the primitive cell's N atoms, b is the natural element's coherent scattering length in pymatgen's table, U the atom's mean square displacement, m its mass and n the mode's occupation. The dynamical matrix is taken at Q with the atoms' positions in its phases, so e already holds the phase factor through which the atoms interfere. S(Q, E) is the sum of the strengths in an energy bin, averaged over the directions of Q, and divided by N and by the bin's width. Modes under 0.1 THz are left out.

### Polymorph S57

The phonons are the learned potential's, from a supercell of 1452 atoms. In each of 40 shells of Q, 0.25 1/Å thick, 100 vectors were drawn at random. The table gives S(Q, E) in thousandths of fm² per meV and atom, averaged over ranges of Q in 1/Å. Empty rows are skipped. Below the optical modes the scattering comes from few of the vectors, and is the least sure. Warming fills the low modes, but its thermal factor also weakens every one-phonon line, so the warm spectrum can lie under the cold one at high energies.

| Energy (meV) | 20 K, Q 0 to 2 | 20 K, Q 2 to 4 | 20 K, Q 4 to 6 | 20 K, Q 6 to 8 | 20 K, Q 8 to 10 | 300 K, Q 2 to 10 |
| --- | --- | --- | --- | --- | --- | --- |
| 0.0 to 0.8 | 0.6 | 12.8 | 10.7 | 45.0 | 54.9 | 126.2 |
| 0.8 to 1.6 | 6.3 | 31.6 | 46.9 | 92.8 | 174.4 | 310.5 |
| 1.6 to 2.4 | 6.2 | 44.0 | 92.3 | 185.6 | 256.4 | 437.3 |
| 2.4 to 3.2 | 12.0 | 59.2 | 142.9 | 298.1 | 391.0 | 548.3 |
| 3.2 to 4.0 | 9.9 | 67.4 | 171.0 | 357.0 | 452.6 | 551.0 |
| 4.0 to 4.9 | 14.0 | 87.6 | 221.4 | 409.6 | 599.2 | 585.1 |
| 4.9 to 5.7 | 15.9 | 100.1 | 258.2 | 443.5 | 654.2 | 574.9 |
| 5.7 to 6.5 | 17.6 | 109.4 | 287.0 | 521.2 | 761.5 | 591.7 |
| 6.5 to 7.3 | 13.6 | 81.4 | 214.5 | 394.7 | 593.2 | 421.1 |
| 7.3 to 8.1 | 12.1 | 70.0 | 188.4 | 347.2 | 509.8 | 348.7 |
| 8.1 to 8.9 | 9.9 | 56.8 | 157.8 | 301.0 | 417.5 | 275.2 |
| 8.9 to 9.7 | 9.7 | 61.2 | 156.7 | 274.3 | 424.8 | 249.2 |
| 9.7 to 10.5 | 8.2 | 49.7 | 131.9 | 236.9 | 345.0 | 198.8 |
| 10.5 to 11.3 | 7.4 | 42.9 | 114.7 | 202.1 | 301.8 | 159.9 |
| 11.3 to 12.1 | 7.6 | 45.0 | 110.7 | 202.3 | 303.9 | 148.5 |
| 12.1 to 12.9 | 5.7 | 31.7 | 80.6 | 145.7 | 207.3 | 96.9 |
| 12.9 to 13.8 | 2.9 | 16.4 | 40.8 | 69.7 | 106.2 | 44.1 |
| 13.8 to 14.6 | 4.1 | 22.0 | 59.4 | 107.6 | 154.3 | 63.6 |
| 14.6 to 15.4 | 3.8 | 21.1 | 49.8 | 93.2 | 135.0 | 56.5 |
| 15.4 to 16.2 | 3.9 | 20.0 | 54.2 | 94.1 | 138.9 | 54.9 |
| 16.2 to 17.0 | 4.0 | 22.5 | 58.4 | 100.2 | 145.9 | 56.5 |
| 17.0 to 17.8 | 3.2 | 20.7 | 51.9 | 96.7 | 138.8 | 52.0 |
| 17.8 to 18.6 | 2.4 | 15.4 | 40.1 | 70.5 | 101.7 | 38.0 |
| 18.6 to 19.4 | 1.5 | 10.2 | 27.1 | 43.7 | 68.4 | 24.6 |
| 19.4 to 20.2 | 2.5 | 15.5 | 41.6 | 73.3 | 109.8 | 38.8 |
| 20.2 to 21.0 | 1.9 | 13.3 | 34.2 | 58.9 | 85.8 | 32.1 |
| 21.0 to 21.8 | 0.6 | 7.1 | 17.8 | 32.5 | 49.2 | 17.4 |
| 21.8 to 22.7 | 0.5 | 5.2 | 14.6 | 23.8 | 33.9 | 12.9 |
| 22.7 to 23.5 | 0.6 | 6.8 | 16.9 | 28.3 | 45.0 | 15.7 |
| 23.5 to 24.3 | 0.5 | 8.0 | 17.4 | 29.4 | 45.0 | 14.7 |
| 24.3 to 25.1 | 0.2 | 2.6 | 6.5 | 11.6 | 16.5 | 5.1 |
| 25.1 to 25.9 | 0.3 | 6.8 | 16.6 | 28.2 | 42.3 | 13.6 |
| 25.9 to 26.7 | 0.7 | 11.1 | 27.3 | 45.8 | 67.0 | 23.3 |
| 26.7 to 27.5 | 0.7 | 12.2 | 29.7 | 50.0 | 72.4 | 24.5 |
| 27.5 to 28.3 | 0.4 | 4.9 | 11.9 | 20.7 | 32.0 | 9.3 |
| 28.3 to 29.1 | 0.7 | 10.8 | 27.2 | 44.7 | 65.5 | 19.9 |
| 29.1 to 29.9 | 0.4 | 6.8 | 14.6 | 26.2 | 43.7 | 12.0 |
| 29.9 to 30.7 | 0.3 | 4.0 | 10.8 | 18.3 | 25.9 | 8.3 |
| 30.7 to 31.6 | 0.1 | 1.1 | 1.8 | 3.6 | 6.2 | 1.4 |

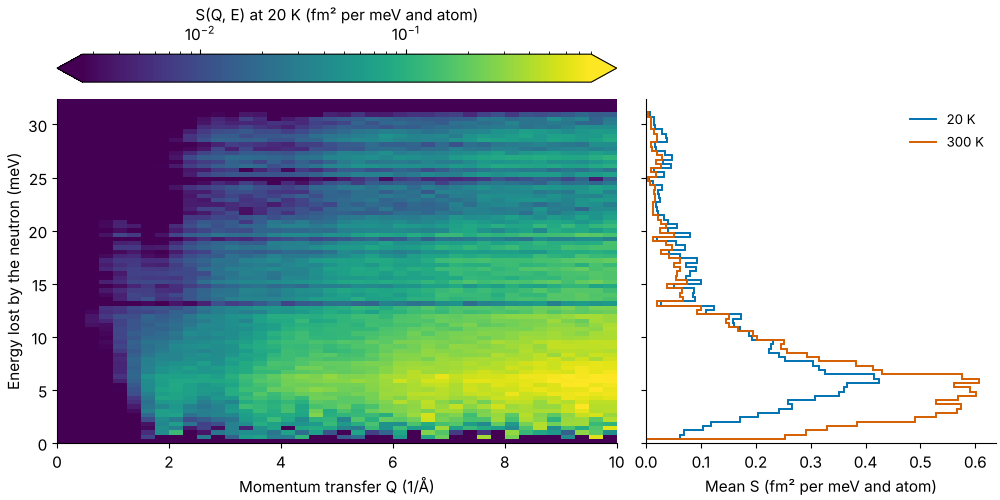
The coherent one-phonon scattering by a powder of S57 at 20 K (left, on a logarithmic scale), and its mean over Q from 2 to 10 1/Å at two temperatures (right). The speckle comes from sampling 100 vectors in each shell of Q.

These are the peaks of the mean spectrum at 20 K. A peak is a bin, 0.40 meV wide, that stands over three combined standard errors above the dip between it and any higher one. The search starts after the first bin that lies wholly above 0.1 THz, and at most the ten highest are listed.

| Energy (meV) | THz | S (fm² per meV and atom) | Standard error of S over ten batches of directions |
| --- | --- | --- | --- |
| 5.9 | 1.42 | 0.4247 | ±0.0045 |
| 13.6 | 3.28 | 0.0890 | ±0.0020 |
| 15.2 | 3.67 | 0.0993 | ±0.0009 |
| 16.4 | 3.96 | 0.0913 | ±0.0014 |
| 17.2 | 4.16 | 0.0921 | ±0.0020 |
| 18.4 | 4.45 | 0.0714 | ±0.0015 |
| 19.6 | 4.74 | 0.0808 | ±0.0033 |
| 20.4 | 4.94 | 0.0555 | ±0.0020 |
| 26.1 | 6.31 | 0.0449 | ±0.0012 |
| 26.9 | 6.51 | 0.0482 | ±0.0012 |

### Limits

As a test, six supercells were drawn from the harmonic phonons' own distribution of displacements, with zero-point motion. This is the rms force that the harmonic constants miss in them, as a share of the whole, at the first of 100, 300 and 600 K where it passes 40%. The test's supercell is smaller than the phonons', and has harmonic constants of its own. A large share need not shift an element's mean frequency much.

| T (K) | All atoms of S57 | K | Mn | Se | Br |
| --- | --- | --- | --- | --- | --- |
| 300 | 33% | 41% | 30% | 27% | 35% |
| 600 | 52% | 62% | 49% | 43% | 53% |

The bars cover the sampling alone. Incoherent scattering, absorption, scattering by several phonons and the modes' widths are left out, as is which Q and E an instrument can reach. For these phonons DFT's structure of S57 was relaxed afresh in the learned potential, which changed it by 0.7% in volume and up to 1.20 Å in an atom's place. The phonons are those of the result, which can differ from the search's structure too. In S57 52% of the rms force at 600 K isn't harmonic, so its values at that temperature and above are rough. For K in S57 41% of the rms force isn't harmonic at 300 K, so that element's motion is rough from there. No separate long-range electric term is added to the phonons, so the splitting of longitudinal from transverse optical modes is missing at Γ and rough near it. The potential has no spins, and magnetic scattering is left out.

Relaxed in the learned potential, S57 has the same structure as S21, with no atom over 0.01 Å from its counterpart. So these values are that one structure's, and can't tell those polymorphs apart.

## Powder patterns and thermal motion of polymorph S57

DFT here is VASP in r²SCAN+rVV10.

The phonons here are calculated in the learned interatomic potential that was used for the structure search.

A powder pattern is how a laboratory would recognise the phase. The lines' places follow from the cell by Bragg's law, λ = 2d sin θ, and their strengths from the structure factor F = Σ f·exp(−2π² g·U·g)·exp(2πi g·r), summed over the atoms. Here g is the reciprocal vector of length 1/d, r an atom's place, U its tensor of mean square displacements, and f its scattering strength. For X-rays f starts at the atomic number and falls with sin θ/λ, and for neutrons it's a fixed length, which doesn't grow with the atomic number. Both come from standard tables for neutral, natural atoms. The wavelength is set to λ = 1.5406 Å (copper Kα₁) throughout.

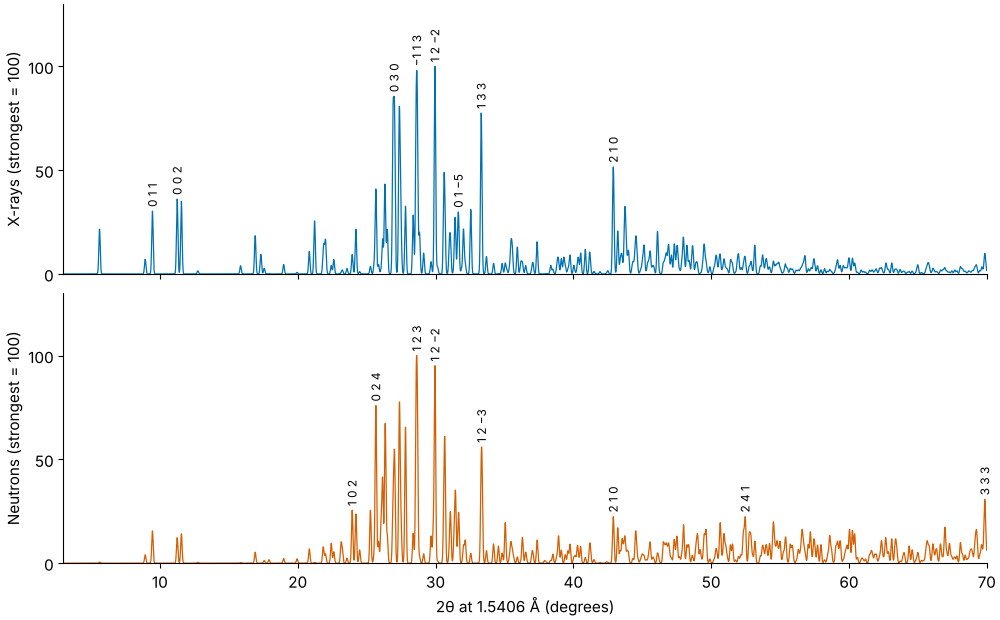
The calculated powder pattern of S57, for X-rays (top) and neutrons (bottom). Lines are given a full width of 0.12°, and some strong peaks are labelled, in the conventional cell of S57, by the reflection that adds the most at their top.

### Polymorph S57

DFT's static cell, in P1, has a = 4.205, b = 10.136 and c = 15.977 Å, with α = 76.9°, β = 87.4° and γ = 81.2°. The thermal strain comes from the learned potential's phonons in twelve strained cells. To first order it is the elastic compliance times Σ E·γ/V, where E is a mode's energy with its zero-point part, γ its Grüneisen tensor and V the volume. At 300 K that gives 0.59%, 1.11% and 0.90% along a, b and c. The cell then has a = 4.230, b = 10.249 and c = 16.120 Å, with α = 77.1°, β = 87.4° and γ = 81.5°, which is 2.8% larger in volume. The fractional coordinates are left as DFT's.

#### Thermal motion

An atom of mass m has U = Σ E·e·e*/(m·ω²), averaged over the mesh's wave vectors and summed over the branches, where E is a mode's energy with its zero-point part and e the atom's part of its eigenvector. These come from the learned potential's harmonic phonons, on a mesh of 20×8×6. A finite mesh misses a little of the longest waves' motion. At 300 K the distinct sites have the following, in Å², with B = 8π²U for the mean.

| Element and Wyckoff letter | x | y | z | Least U | Middle | Greatest | Mean U | B |
| --- | --- | --- | --- | --- | --- | --- | --- | --- |
| K a | 0.6285 | 0.6174 | 0.6691 | 0.0235 | 0.0273 | 0.0429 | 0.0312 | 2.46 |
| K a | 0.6937 | 0.3096 | 0.2365 | 0.0257 | 0.0285 | 0.0417 | 0.0320 | 2.52 |
| K a | 0.7685 | 0.0997 | 0.0219 | 0.0222 | 0.0260 | 0.0341 | 0.0274 | 2.17 |
| K a | 0.8594 | 0.0970 | 0.7319 | 0.0213 | 0.0248 | 0.0669 | 0.0377 | 2.97 |
| K a | 0.6062 | 0.7605 | 0.3350 | 0.0236 | 0.0301 | 0.0486 | 0.0341 | 2.69 |
| Mn a | 0.1702 | 0.6896 | 0.1078 | 0.0188 | 0.0224 | 0.0288 | 0.0233 | 1.84 |
| Mn a | 0.0966 | 0.4934 | 0.9327 | 0.0202 | 0.0210 | 0.0279 | 0.0230 | 1.82 |
| Mn a | 0.3103 | 0.2709 | 0.5320 | 0.0198 | 0.0230 | 0.0340 | 0.0256 | 2.02 |
| Mn a | 0.5414 | 0.7820 | 0.8789 | 0.0151 | 0.0222 | 0.0234 | 0.0202 | 1.60 |
| Mn a | 0.0036 | 0.9728 | 0.4992 | 0.0188 | 0.0216 | 0.0330 | 0.0245 | 1.93 |
| Se a | 0.6998 | 0.6430 | 0.0289 | 0.0165 | 0.0198 | 0.0291 | 0.0218 | 1.72 |
| Se a | 0.0781 | 0.7167 | 0.8081 | 0.0135 | 0.0196 | 0.0231 | 0.0188 | 1.48 |
| Se a | 0.4711 | 0.0168 | 0.5814 | 0.0157 | 0.0234 | 0.0340 | 0.0244 | 1.92 |
| Br a | 0.2407 | 0.3578 | 0.6671 | 0.0231 | 0.0301 | 0.0319 | 0.0283 | 2.24 |
| Br a | 0.7801 | 0.3729 | 0.4507 | 0.0197 | 0.0225 | 0.0524 | 0.0315 | 2.49 |
| Br a | 0.1812 | 0.0660 | 0.3467 | 0.0276 | 0.0349 | 0.0500 | 0.0375 | 2.96 |
| Br a | 0.6686 | 0.3827 | 0.8699 | 0.0211 | 0.0224 | 0.0242 | 0.0226 | 1.78 |
| Br a | 0.1461 | 0.5488 | 0.2602 | 0.0187 | 0.0249 | 0.0289 | 0.0242 | 1.91 |
| Br a | 0.3477 | 0.0291 | 0.8849 | 0.0202 | 0.0230 | 0.0276 | 0.0236 | 1.86 |
| Br a | 0.2512 | 0.9051 | 0.1526 | 0.0226 | 0.0262 | 0.0421 | 0.0303 | 2.39 |
| Br a | 0.0925 | 0.7179 | 0.5006 | 0.0248 | 0.0282 | 0.0289 | 0.0273 | 2.16 |
| Br a | 0.2090 | 0.3081 | 0.0784 | 0.0201 | 0.0221 | 0.0256 | 0.0226 | 1.78 |

| T (K) | Mean U of K | Mean U of Mn | Mean U of Se | Mean U of Br |
| --- | --- | --- | --- | --- |
| 0 | 0.0048 | 0.0030 | 0.0025 | 0.0031 |
| 100 | 0.0117 | 0.0084 | 0.0076 | 0.0096 |
| 200 | 0.0219 | 0.0158 | 0.0146 | 0.0185 |
| 300 | 0.0325 | 0.0233 | 0.0216 | 0.0275 |
| 400 | 0.0431 | 0.0310 | 0.0288 | 0.0366 |
| 600 | 0.0644 | 0.0463 | 0.0430 | 0.0548 |
| 900 | 0.0965 | 0.0694 | 0.0645 | 0.0822 |

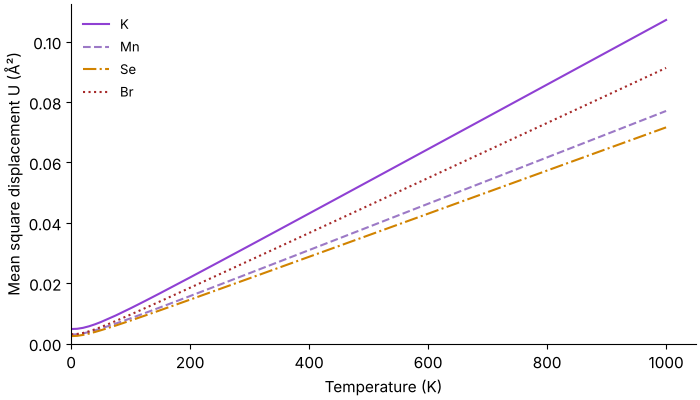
The harmonic mean square displacement along one direction in S57, averaged over directions and over each element's atoms. What remains at 0 K is zero-point motion.

#### The strongest X-ray line, worked through

For 0 3 2, d = 3.3097 Å, so 2θ = 26.92° and sin θ/λ = 0.1511 per Å. Each element's sum is over its atoms in the calculated cell of 22, and holds their phases and thermal factors.

| Element | f (electrons) | Sum, real part | Imaginary part |
| --- | --- | --- | --- |
| K | 15.21 | −0.041 | 1.045 |
| Mn | 20.72 | 1.522 | 1.166 |
| Se | 29.12 | 1.270 | −0.107 |
| Br | 30.04 | 4.957 | 0.876 |

Adding f times each sum gives |F| = 225.8 electrons. The line's strength is |F|² times the number of equivalent reflections, 2, times the Lorentz and polarisation factor (1 + cos²2θ)/(sin²θ·cos θ) = 34.1. Neutrons have the same form without the factor 1 + cos²2θ.

#### Lines

From 2θ = 3.1° to 70°, 517 distinct reflections reach 1% of the strongest for X-rays or for neutrons. These are the 150 strongest. Reflections that overlap are listed apart.

| h k l | d (Å) | 2θ (°) | Equivalents | X-ray F (electrons) | X-ray strength (strongest = 100) | Neutron F (fm) | Neutron strength (strongest = 100) |
| --- | --- | --- | --- | --- | --- | --- | --- |
| 0 0 1 | 15.7127 | 5.62 | 2 | 24.9 | 29.6 | 1.1 | 0.7 |
| 0 1 0 | 9.8910 | 8.93 | 2 | 22.7 | 9.7 | 4.9 | 5.6 |
| 0 1 1 | 9.3436 | 9.46 | 2 | 49.9 | 41.7 | 10.1 | 21.4 |
| 0 0 2 | 7.8564 | 11.25 | 2 | 64.9 | 49.7 | 10.7 | 16.9 |
| 0 1 −1 | 7.6495 | 11.56 | 2 | 65.7 | 48.2 | 11.7 | 19.5 |
| 0 0 3 | 5.2376 | 16.91 | 2 | 70.1 | 25.3 | 10.5 | 7.3 |
| 0 1 3 | 5.1150 | 17.32 | 2 | 51.3 | 12.9 | 0.5 | 0.0 |
| 0 1 −3 | 4.2591 | 20.84 | 2 | 66.7 | 14.9 | 14.6 | 9.5 |
| 1 0 0 | 4.1831 | 21.22 | 2 | 104.5 | 35.2 | 3.4 | 0.5 |
| 1 0 1 | 4.0553 | 21.90 | 2 | 68.3 | 14.1 | 6.1 | 1.5 |
| 1 1 1 | 4.0362 | 22.00 | 2 | 72.2 | 15.6 | 11.0 | 4.8 |
| 0 1 4 | 3.9604 | 22.43 | 2 | 43.9 | 5.5 | 18.6 | 13.2 |
| 0 0 4 | 3.9282 | 22.62 | 2 | 58.2 | 9.6 | 14.1 | 7.5 |
| 1 1 −1 | 3.8404 | 23.14 | 2 | 14.7 | 0.6 | 18.6 | 12.6 |
| 1 0 2 | 3.7122 | 23.95 | 2 | 71.5 | 12.8 | 32.3 | 35.2 |
| 1 0 −2 | 3.6728 | 24.21 | 2 | 69.9 | 12.0 | 12.3 | 5.0 |
| 1 −1 0 | 3.6712 | 24.22 | 2 | 85.4 | 17.9 | 29.0 | 27.7 |
| −1 1 1 | 3.6317 | 24.49 | 2 | 25.3 | 1.5 | 16.5 | 8.8 |
| 1 −1 1 | 3.5208 | 25.28 | 2 | 47.6 | 5.1 | 33.9 | 35.1 |
| 0 2 4 | 3.4679 | 25.67 | 2 | 118.1 | 30.2 | 48.0 | 68.3 |
| 1 1 −2 | 3.4677 | 25.67 | 2 | 109.1 | 25.8 | 34.9 | 36.1 |
| 1 2 0 | 3.4425 | 25.86 | 2 | 54.2 | 6.3 | 22.3 | 14.5 |
| −1 1 2 | 3.4190 | 26.04 | 2 | 31.6 | 2.1 | 28.9 | 24.0 |
| 0 1 −4 | 3.4041 | 26.16 | 2 | 104.7 | 22.8 | 44.0 | 55.2 |
| 1 1 3 | 3.3832 | 26.32 | 2 | 155.6 | 49.8 | 28.1 | 22.3 |
| 0 3 1 | 3.3788 | 26.36 | 2 | 75.5 | 11.7 | 51.3 | 73.9 |
| 1 2 2 | 3.3609 | 26.50 | 2 | 120.2 | 29.3 | 25.2 | 17.7 |
| 0 3 2 | 3.3097 | 26.92 | 2 | 225.8 | 100.0 | 38.2 | 39.5 |
| 0 3 0 | 3.2970 | 27.02 | 2 | 226.6 | 99.9 | 50.8 | 69.3 |
| 0 2 −3 | 3.2574 | 27.36 | 2 | 198.4 | 74.6 | 39.2 | 40.2 |
| 1 2 −1 | 3.2537 | 27.39 | 2 | 111.8 | 23.6 | 48.4 | 61.4 |
| 1 0 −3 | 3.2483 | 27.44 | 2 | 136.6 | 35.2 | 25.1 | 16.4 |
| 1 −1 2 | 3.2402 | 27.51 | 2 | 99.4 | 18.5 | 27.0 | 19.0 |
| 0 1 5 | 3.2043 | 27.82 | 2 | 156.7 | 44.9 | 59.7 | 90.4 |
| 0 0 5 | 3.1425 | 28.38 | 2 | 149.2 | 39.0 | 28.5 | 19.8 |
| 1 2 3 | 3.1196 | 28.59 | 2 | 229.4 | 90.7 | 64.4 | 100.0 |
| 0 3 3 | 3.1145 | 28.64 | 2 | 73.3 | 9.2 | 12.0 | 3.5 |
| −1 1 3 | 3.1103 | 28.68 | 2 | 230.1 | 90.8 | 62.6 | 93.8 |
| 0 3 −1 | 3.0935 | 28.84 | 2 | 126.0 | 26.9 | 13.5 | 4.3 |
| 1 1 −3 | 3.0625 | 29.14 | 2 | 91.4 | 13.9 | 16.4 | 6.2 |
| −1 2 1 | 3.0084 | 29.67 | 2 | 71.4 | 8.1 | 28.3 | 18.0 |
| 1 −2 0 | 2.9923 | 29.84 | 2 | 16.1 | 0.4 | 30.5 | 20.6 |
| 1 1 4 | 2.9813 | 29.95 | 2 | 201.0 | 63.1 | 45.5 | 45.6 |
| 1 2 −2 | 2.9796 | 29.96 | 2 | 221.4 | 76.5 | 62.5 | 86.1 |
| −1 2 2 | 2.9185 | 30.61 | 2 | 186.2 | 51.7 | 39.0 | 32.3 |
| 1 −1 3 | 2.9120 | 30.68 | 2 | 146.3 | 31.8 | 57.3 | 69.2 |
| 1 0 4 | 2.8821 | 31.00 | 2 | 108.0 | 16.9 | 19.1 | 7.6 |
| 1 −2 1 | 2.8750 | 31.08 | 2 | 117.1 | 19.8 | 39.2 | 31.7 |
| 0 3 4 | 2.8514 | 31.35 | 2 | 49.9 | 3.5 | 26.1 | 13.8 |
| 1 0 −4 | 2.8453 | 31.41 | 2 | 152.6 | 32.8 | 30.9 | 19.3 |
| 1 3 1 | 2.8413 | 31.46 | 2 | 58.5 | 4.8 | 39.5 | 31.4 |
| 1 2 4 | 2.8275 | 31.62 | 2 | 104.7 | 15.2 | 5.8 | 0.7 |
| 0 1 −5 | 2.8220 | 31.68 | 2 | 137.7 | 26.3 | 38.1 | 28.8 |
| 0 2 −4 | 2.7925 | 32.02 | 2 | 144.3 | 28.2 | 22.7 | 10.1 |
| −1 1 4 | 2.7810 | 32.16 | 2 | 67.8 | 6.2 | 27.3 | 14.4 |
| −1 2 3 | 2.7482 | 32.56 | 2 | 180.8 | 42.7 | 18.6 | 6.5 |
| 1 −2 2 | 2.6883 | 33.30 | 2 | 196.5 | 48.0 | 43.5 | 34.2 |
| 1 3 3 | 2.6862 | 33.33 | 2 | 213.3 | 56.5 | 28.8 | 15.0 |
| 1 2 −3 | 2.6830 | 33.37 | 2 | 40.2 | 2.0 | 43.4 | 34.0 |
| 0 1 6 | 2.6810 | 33.40 | 2 | 29.2 | 1.1 | 27.3 | 13.4 |
| 1 3 −1 | 2.6579 | 33.69 | 2 | 97.8 | 11.6 | 21.6 | 8.3 |
| 1 −1 4 | 2.5932 | 34.56 | 2 | 13.8 | 0.2 | 25.9 | 11.3 |
| 0 2 6 | 2.5575 | 35.06 | 2 | 79.4 | 7.0 | 40.4 | 26.9 |
| 0 4 1 | 2.5292 | 35.46 | 2 | 65.7 | 4.7 | 26.3 | 11.2 |
| 1 0 5 | 2.5282 | 35.48 | 2 | 115.4 | 14.4 | 10.0 | 1.6 |
| 0 4 2 | 2.5221 | 35.57 | 2 | 119.8 | 15.4 | 21.4 | 7.3 |
| 1 0 −5 | 2.4972 | 35.93 | 2 | 130.0 | 17.8 | 16.2 | 4.1 |
| 0 4 0 | 2.4727 | 36.30 | 2 | 66.2 | 4.5 | 30.1 | 14.0 |
| 0 1 −6 | 2.4046 | 37.37 | 2 | 145.7 | 20.5 | 30.6 | 13.7 |
| 0 3 6 | 2.3119 | 38.92 | 2 | 77.1 | 5.2 | 34.7 | 16.4 |
| 0 1 7 | 2.3004 | 39.13 | 2 | 107.6 | 10.1 | 25.3 | 8.6 |
| 0 3 −4 | 2.2905 | 39.30 | 2 | 111.1 | 10.7 | 2.2 | 0.1 |
| 1 4 3 | 2.2654 | 39.76 | 2 | 119.0 | 11.9 | 30.8 | 12.5 |
| 0 2 7 | 2.2366 | 40.29 | 2 | 75.3 | 4.6 | 28.6 | 10.5 |
| 1 0 6 | 2.2327 | 40.37 | 2 | 105.7 | 9.1 | 16.7 | 3.5 |
| −1 3 4 | 2.2240 | 40.53 | 2 | 127.6 | 13.1 | 25.6 | 8.3 |
| −1 1 6 | 2.2062 | 40.87 | 2 | 109.8 | 9.6 | 12.3 | 1.9 |
| 0 4 5 | 2.1903 | 41.18 | 2 | 131.8 | 13.5 | 28.9 | 10.3 |
| 2 1 0 | 2.1074 | 42.88 | 2 | 247.9 | 43.7 | 41.7 | 19.9 |
| 2 1 1 | 2.1053 | 42.92 | 2 | 169.9 | 20.5 | 31.2 | 11.1 |
| 1 1 −6 | 2.1053 | 42.92 | 2 | 137.9 | 13.5 | 15.9 | 2.9 |
| 2 0 0 | 2.0916 | 43.22 | 2 | 167.1 | 19.5 | 41.7 | 19.6 |
| 2 0 1 | 2.0768 | 43.54 | 2 | 97.8 | 6.6 | 34.8 | 13.5 |
| 0 4 −3 | 2.0681 | 43.74 | 2 | 212.4 | 30.7 | 34.7 | 13.3 |
| 1 −1 6 | 2.0648 | 43.81 | 2 | 171.4 | 19.9 | 17.3 | 3.3 |
| 1 1 7 | 2.0561 | 44.00 | 2 | 138.6 | 12.9 | 18.1 | 3.6 |
| 0 4 6 | 2.0339 | 44.51 | 2 | 156.1 | 15.9 | 39.8 | 17.0 |
| −1 4 2 | 2.0309 | 44.58 | 2 | 148.2 | 14.3 | 26.3 | 7.4 |
| 1 −4 0 | 2.0081 | 45.11 | 2 | 151.3 | 14.5 | 20.3 | 4.3 |
| 1 0 7 | 1.9886 | 45.58 | 2 | 145.3 | 13.1 | 26.8 | 7.4 |
| 1 0 −7 | 1.9674 | 46.10 | 2 | 192.9 | 22.5 | 21.7 | 4.8 |
| 1 −4 1 | 1.9502 | 46.53 | 2 | 86.3 | 4.4 | 33.8 | 11.4 |
| 0 5 4 | 1.9463 | 46.63 | 2 | 110.5 | 7.2 | 30.0 | 8.9 |
| 1 3 7 | 1.9418 | 46.74 | 2 | 130.3 | 9.9 | 28.5 | 8.0 |
| −1 3 6 | 1.9350 | 46.92 | 2 | 129.5 | 9.7 | 26.9 | 7.1 |
| 1 4 6 | 1.9272 | 47.12 | 2 | 133.8 | 10.3 | 17.9 | 3.1 |
| 2 2 −2 | 1.9202 | 47.30 | 2 | 107.3 | 6.6 | 29.8 | 8.6 |
| 1 5 3 | 1.9189 | 47.33 | 2 | 156.8 | 14.0 | 28.2 | 7.7 |
| 1 5 0 | 1.8947 | 47.98 | 2 | 183.1 | 18.5 | 27.4 | 7.1 |
| 0 2 −7 | 1.8939 | 48.00 | 2 | 93.4 | 4.8 | 43.8 | 18.1 |
| 1 1 −7 | 1.8849 | 48.24 | 2 | 170.7 | 15.9 | 31.7 | 9.4 |
| −2 1 3 | 1.8804 | 48.37 | 2 | 71.9 | 2.8 | 32.7 | 10.0 |
| 1 5 4 | 1.8717 | 48.60 | 2 | 130.8 | 9.2 | 18.7 | 3.2 |
| 0 5 5 | 1.8687 | 48.69 | 2 | 131.7 | 9.3 | 13.6 | 1.7 |
| 1 −1 7 | 1.8581 | 48.98 | 2 | 108.9 | 6.2 | 34.3 | 10.7 |
| 2 0 4 | 1.8561 | 49.04 | 2 | 31.5 | 0.5 | 34.1 | 10.6 |
| 0 1 −8 | 1.8506 | 49.19 | 2 | 3.2 | 0.0 | 30.3 | 8.3 |
| 1 2 8 | 1.8399 | 49.50 | 2 | 170.6 | 15.0 | 39.7 | 14.1 |
| 2 −2 0 | 1.8356 | 49.62 | 2 | 103.1 | 5.4 | 38.3 | 13.1 |
| 2 1 5 | 1.8007 | 50.65 | 2 | 152.4 | 11.3 | 53.2 | 24.3 |
| −1 3 7 | 1.7913 | 50.94 | 2 | 126.8 | 7.7 | 40.7 | 14.1 |
| 0 1 9 | 1.7876 | 51.05 | 2 | 82.1 | 3.2 | 34.8 | 10.3 |
| 0 5 6 | 1.7766 | 51.39 | 2 | 70.1 | 2.3 | 33.4 | 9.4 |
| −2 2 3 | 1.7714 | 51.55 | 2 | 74.9 | 2.6 | 37.3 | 11.7 |
| 1 5 −2 | 1.7576 | 51.99 | 2 | 157.4 | 11.4 | 22.8 | 4.3 |
| 1 3 −6 | 1.7473 | 52.32 | 2 | 75.8 | 2.6 | 37.8 | 11.7 |
| 0 0 9 | 1.7459 | 52.36 | 2 | 87.8 | 3.5 | 33.5 | 9.2 |
| −1 2 8 | 1.7435 | 52.44 | 2 | 109.3 | 5.4 | 34.0 | 9.4 |
| 2 4 1 | 1.7420 | 52.49 | 2 | 79.4 | 2.8 | 51.9 | 21.9 |
| 2 2 −4 | 1.7338 | 52.75 | 2 | 88.8 | 3.5 | 41.3 | 13.7 |
| 2 0 −5 | 1.7309 | 52.85 | 2 | 68.7 | 2.1 | 38.3 | 11.8 |
| 2 4 0 | 1.7213 | 53.17 | 2 | 148.1 | 9.6 | 33.8 | 9.1 |
| 0 6 2 | 1.6894 | 54.25 | 2 | 90.9 | 3.4 | 35.8 | 9.8 |
| 1 4 −5 | 1.6832 | 54.47 | 2 | 63.9 | 1.7 | 39.5 | 11.9 |
| 0 6 3 | 1.6814 | 54.53 | 2 | 87.7 | 3.2 | 46.0 | 16.1 |
| −1 5 4 | 1.6740 | 54.79 | 2 | 112.6 | 5.2 | 34.8 | 9.2 |
| 1 4 8 | 1.6682 | 55.00 | 2 | 42.3 | 0.7 | 39.4 | 11.7 |
| 0 6 0 | 1.6485 | 55.72 | 2 | 73.6 | 2.1 | 34.7 | 8.9 |
| 2 4 5 | 1.6254 | 56.58 | 2 | 69.4 | 1.8 | 41.5 | 12.4 |
| 2 0 −6 | 1.6241 | 56.63 | 2 | 68.0 | 1.7 | 35.3 | 9.0 |
| 1 6 0 | 1.6134 | 57.04 | 2 | 87.9 | 2.9 | 41.1 | 12.0 |
| −2 1 6 | 1.6094 | 57.19 | 2 | 72.5 | 1.9 | 52.6 | 19.6 |
| −1 2 9 | 1.5960 | 57.72 | 2 | 100.9 | 3.7 | 35.8 | 8.9 |
| 2 2 7 | 1.5897 | 57.97 | 2 | 65.9 | 1.6 | 35.6 | 8.8 |
| 1 −4 5 | 1.5740 | 58.60 | 2 | 88.1 | 2.7 | 50.2 | 17.2 |
| 1 4 −6 | 1.5633 | 59.04 | 2 | 95.4 | 3.1 | 38.1 | 9.8 |
| 2 4 6 | 1.5598 | 59.19 | 2 | 131.7 | 5.9 | 37.7 | 9.5 |
| 2 3 7 | 1.5552 | 59.38 | 2 | 96.2 | 3.1 | 41.0 | 11.2 |
| 0 2 −9 | 1.5436 | 59.87 | 2 | 85.3 | 2.4 | 36.1 | 8.6 |
| 2 0 7 | 1.5401 | 60.02 | 2 | 74.5 | 1.8 | 36.0 | 8.5 |
| 1 −3 7 | 1.5348 | 60.25 | 2 | 111.4 | 4.1 | 40.2 | 10.6 |
| 2 2 −6 | 1.5312 | 60.40 | 2 | 127.2 | 5.3 | 50.7 | 16.7 |
| 0 4 10 | 1.4811 | 62.68 | 2 | 143.6 | 6.2 | 37.6 | 8.7 |
| −2 3 6 | 1.4723 | 63.09 | 2 | 104.7 | 3.3 | 37.7 | 8.7 |
| 2 −1 7 | 1.4662 | 63.39 | 2 | 61.0 | 1.1 | 38.2 | 8.9 |
| 1 1 −10 | 1.4175 | 65.83 | 2 | 101.4 | 2.8 | 38.4 | 8.5 |
| −1 6 6 | 1.3964 | 66.96 | 2 | 91.1 | 2.2 | 50.1 | 14.1 |
| 1 0 11 | 1.3571 | 69.16 | 2 | 99.4 | 2.4 | 45.1 | 10.9 |
| 3 2 −2 | 1.3557 | 69.25 | 2 | 103.9 | 2.6 | 39.7 | 8.4 |
| 3 3 3 | 1.3454 | 69.86 | 2 | 140.9 | 4.8 | 53.1 | 14.9 |

### Limits

As a test, six supercells were drawn from the harmonic phonons' own distribution of displacements, with zero-point motion. This is the rms force that the harmonic constants miss in them, as a share of the whole, at the first of 100, 300 and 600 K where it passes 40%. The test's supercell is smaller than the phonons', and has harmonic constants of its own. A large share need not shift an element's mean frequency much.

| T (K) | All atoms of S57 | K | Mn | Se | Br |
| --- | --- | --- | --- | --- | --- |
| 300 | 33% | 41% | 30% | 27% | 35% |
| 600 | 52% | 62% | 49% | 43% | 53% |

Texture, absorption, anomalous scattering and diffuse scattering are left out. The peaks' angles have no error bar, since the learned potential's relaxed structure is too far from DFT's for their lines to be compared. The neutron pattern is the nuclei's alone, with no magnetic lines. For these phonons DFT's structure of S57 was relaxed afresh in the learned potential, which changed it by 0.7% in volume and up to 1.20 Å in an atom's place. Only the thermal motion and expansion come from the result, which can differ from the search's structure too. In S57 52% of the rms force at 600 K isn't harmonic, so its values at that temperature and above are rough. For K in S57 41% of the rms force isn't harmonic at 300 K, so that element's motion is rough from there. No separate long-range electric term is added to the phonons, so the splitting of longitudinal from transverse optical modes is missing at Γ and rough near it. Fluorescence from Mn would raise the background at this wavelength (copper Kα₁).

Relaxed in the learned potential, S57 has the same structure as S21, with no atom over 0.01 Å from its counterpart. So the thermal motion and expansion here are that one structure's, and can't tell those polymorphs apart.

## Local structure and the atoms' vibrations of polymorph S57

The phonons here are calculated in the learned interatomic potential that was used for the structure search.

Total scattering and X-ray absorption fine structure see distances between atoms, blurred by vibration. Neighbours tend to move together, so the blur is less than their separate motions would give. For two atoms joined by the unit vector d, the mean square relative displacement is σ² = d·U₁·d + d·U₂·d − 2⟨(d·u₁)(d·u₂)⟩, where U is an atom's own mean square displacement and the last term is summed over all the phonons with their phases.

### Polymorph S57

The phonons are the learned potential's, from a supercell of 1452 atoms and a mesh of 20×8×6 wave vectors. Distances are those of its static structure, with no thermal expansion.

#### Near contacts

Each row is a set of contacts that symmetry makes equal, in the first shell of its two elements. Two elements are listed if their shortest distance is within 1.25 times the larger of their nearest-neighbour distances. A shell ends at the widest gap in their distances that begins within 1.35 times the shortest. σ² is in Å². The last column is the share of the two atoms' separate motion at 300 K that their moving together removes.

| Pair | Length (Å) | In the primitive cell | σ² at 20 K | σ² at 100 K | σ² at 200 K | σ² at 300 K | σ² at 450 K | σ² at 600 K | Correlation |
| --- | --- | --- | --- | --- | --- | --- | --- | --- | --- |
| K–Se | 3.351 | 1 | 0.0056 | 0.0096 | 0.0171 | 0.0250 | 0.0371 | 0.0492 | 50% |
| K–Se | 3.359 | 1 | 0.0057 | 0.0095 | 0.0168 | 0.0246 | 0.0365 | 0.0484 | 44% |
| K–Se | 3.395 | 1 | 0.0060 | 0.0101 | 0.0181 | 0.0266 | 0.0394 | 0.0523 | 40% |
| K–Se | 3.441 | 1 | 0.0065 | 0.0124 | 0.0226 | 0.0333 | 0.0495 | 0.0658 | 40% |
| K–Se | 3.755 | 1 | 0.0105 | 0.0274 | 0.0525 | 0.0781 | 0.1168 | 0.1555 | 4% |
| K–Se | 3.858 | 1 | 0.0092 | 0.0228 | 0.0434 | 0.0644 | 0.0962 | 0.1281 | 2% |
| K–Se | 4.235 | 1 | 0.0099 | 0.0257 | 0.0492 | 0.0731 | 0.1092 | 0.1454 | 3% |
| K–Br | 3.125 | 1 | 0.0045 | 0.0065 | 0.0108 | 0.0156 | 0.0230 | 0.0304 | 72% |
| K–Br | 3.153 | 1 | 0.0047 | 0.0066 | 0.0110 | 0.0159 | 0.0234 | 0.0310 | 65% |
| K–Br | 3.167 | 1 | 0.0047 | 0.0067 | 0.0112 | 0.0162 | 0.0239 | 0.0317 | 64% |
| K–Br | 3.186 | 1 | 0.0049 | 0.0071 | 0.0121 | 0.0176 | 0.0260 | 0.0344 | 63% |
| K–Br | 3.200 | 1 | 0.0051 | 0.0075 | 0.0129 | 0.0188 | 0.0278 | 0.0368 | 63% |
| K–Br | 3.218 | 1 | 0.0054 | 0.0082 | 0.0142 | 0.0207 | 0.0307 | 0.0407 | 60% |
| K–Br | 3.234 | 1 | 0.0055 | 0.0085 | 0.0149 | 0.0217 | 0.0321 | 0.0426 | 58% |
| K–Br | 3.244 | 1 | 0.0057 | 0.0090 | 0.0158 | 0.0231 | 0.0342 | 0.0455 | 61% |
| K–Br | 3.246 | 1 | 0.0055 | 0.0087 | 0.0152 | 0.0221 | 0.0327 | 0.0435 | 59% |
| K–Br | 3.255 | 1 | 0.0057 | 0.0090 | 0.0158 | 0.0230 | 0.0341 | 0.0453 | 60% |
| K–Br | 3.256 | 1 | 0.0060 | 0.0099 | 0.0176 | 0.0257 | 0.0382 | 0.0507 | 64% |
| K–Br | 3.269 | 1 | 0.0056 | 0.0092 | 0.0163 | 0.0238 | 0.0352 | 0.0468 | 56% |
| K–Br | 3.273 | 1 | 0.0057 | 0.0094 | 0.0167 | 0.0244 | 0.0362 | 0.0480 | 53% |
| K–Br | 3.291 | 1 | 0.0059 | 0.0096 | 0.0170 | 0.0249 | 0.0369 | 0.0490 | 54% |
| K–Br | 3.296 | 1 | 0.0063 | 0.0109 | 0.0197 | 0.0289 | 0.0429 | 0.0570 | 58% |
| K–Br | 3.310 | 1 | 0.0063 | 0.0107 | 0.0191 | 0.0281 | 0.0417 | 0.0554 | 53% |
| K–Br | 3.317 | 1 | 0.0060 | 0.0103 | 0.0184 | 0.0269 | 0.0399 | 0.0531 | 50% |
| K–Br | 3.327 | 1 | 0.0061 | 0.0105 | 0.0188 | 0.0276 | 0.0410 | 0.0545 | 46% |
| K–Br | 3.334 | 1 | 0.0068 | 0.0125 | 0.0227 | 0.0334 | 0.0497 | 0.0661 | 58% |
| K–Br | 3.344 | 1 | 0.0063 | 0.0109 | 0.0196 | 0.0288 | 0.0428 | 0.0569 | 47% |
| K–Br | 3.356 | 1 | 0.0066 | 0.0118 | 0.0215 | 0.0316 | 0.0470 | 0.0624 | 48% |
| K–Br | 3.357 | 1 | 0.0066 | 0.0116 | 0.0209 | 0.0308 | 0.0457 | 0.0607 | 46% |
| K–Br | 3.369 | 1 | 0.0069 | 0.0126 | 0.0231 | 0.0340 | 0.0506 | 0.0672 | 46% |
| K–Br | 3.378 | 1 | 0.0074 | 0.0146 | 0.0269 | 0.0397 | 0.0592 | 0.0787 | 48% |
| K–Br | 3.382 | 1 | 0.0068 | 0.0128 | 0.0233 | 0.0344 | 0.0511 | 0.0680 | 44% |
| K–Br | 3.391 | 1 | 0.0070 | 0.0129 | 0.0237 | 0.0349 | 0.0519 | 0.0690 | 42% |
| K–Br | 3.414 | 1 | 0.0069 | 0.0132 | 0.0241 | 0.0355 | 0.0529 | 0.0703 | 39% |
| K–Br | 3.439 | 1 | 0.0083 | 0.0176 | 0.0330 | 0.0488 | 0.0728 | 0.0969 | 37% |
| K–Br | 3.475 | 1 | 0.0076 | 0.0159 | 0.0297 | 0.0439 | 0.0654 | 0.0870 | 31% |
| K–Br | 4.026 | 1 | 0.0109 | 0.0290 | 0.0558 | 0.0831 | 0.1242 | 0.1654 | 6% |
| K–Br | 4.161 | 1 | 0.0111 | 0.0298 | 0.0573 | 0.0853 | 0.1275 | 0.1699 | −3% |
| Mn–Se | 2.510 | 1 | 0.0023 | 0.0026 | 0.0037 | 0.0050 | 0.0072 | 0.0094 | 92% |
| Mn–Se | 2.535 | 1 | 0.0025 | 0.0028 | 0.0040 | 0.0055 | 0.0079 | 0.0104 | 84% |
| Mn–Se | 2.536 | 1 | 0.0025 | 0.0028 | 0.0040 | 0.0055 | 0.0080 | 0.0105 | 83% |
| Mn–Se | 2.548 | 1 | 0.0025 | 0.0028 | 0.0041 | 0.0056 | 0.0081 | 0.0107 | 85% |
| Mn–Se | 2.550 | 1 | 0.0025 | 0.0029 | 0.0042 | 0.0058 | 0.0084 | 0.0110 | 87% |
| Mn–Se | 2.555 | 1 | 0.0025 | 0.0029 | 0.0042 | 0.0058 | 0.0083 | 0.0110 | 85% |
| Mn–Se | 2.569 | 1 | 0.0026 | 0.0031 | 0.0047 | 0.0065 | 0.0094 | 0.0124 | 86% |
| Mn–Se | 2.582 | 1 | 0.0028 | 0.0034 | 0.0052 | 0.0073 | 0.0106 | 0.0140 | 81% |
| Mn–Se | 2.651 | 1 | 0.0032 | 0.0042 | 0.0067 | 0.0095 | 0.0139 | 0.0184 | 77% |
| Mn–Se | 2.732 | 1 | 0.0037 | 0.0056 | 0.0095 | 0.0137 | 0.0202 | 0.0268 | 65% |
| Mn–Br | 2.507 | 1 | 0.0024 | 0.0027 | 0.0038 | 0.0052 | 0.0075 | 0.0099 | 89% |
| Mn–Br | 2.511 | 1 | 0.0024 | 0.0027 | 0.0039 | 0.0053 | 0.0076 | 0.0100 | 91% |
| Mn–Br | 2.527 | 1 | 0.0025 | 0.0029 | 0.0042 | 0.0058 | 0.0084 | 0.0110 | 88% |
| Mn–Br | 2.542 | 1 | 0.0026 | 0.0029 | 0.0043 | 0.0059 | 0.0085 | 0.0112 | 86% |
| Mn–Br | 2.549 | 1 | 0.0026 | 0.0030 | 0.0044 | 0.0061 | 0.0088 | 0.0116 | 85% |
| Mn–Br | 2.559 | 1 | 0.0026 | 0.0030 | 0.0045 | 0.0063 | 0.0091 | 0.0119 | 85% |
| Mn–Br | 2.560 | 1 | 0.0027 | 0.0031 | 0.0047 | 0.0065 | 0.0094 | 0.0124 | 88% |
| Mn–Br | 2.567 | 1 | 0.0027 | 0.0031 | 0.0047 | 0.0065 | 0.0094 | 0.0124 | 85% |
| Mn–Br | 2.624 | 1 | 0.0032 | 0.0041 | 0.0066 | 0.0093 | 0.0137 | 0.0181 | 81% |
| Mn–Br | 2.669 | 1 | 0.0034 | 0.0046 | 0.0075 | 0.0108 | 0.0158 | 0.0209 | 74% |
| Mn–Br | 2.726 | 1 | 0.0040 | 0.0057 | 0.0098 | 0.0142 | 0.0209 | 0.0277 | 67% |

Where a shell is narrow, a measurement sees its thermal σ² and the static variance of its lengths added together. By kind, and split at any gap of over 0.2 Å, these are:

| Pair | Contacts in the primitive cell | Mean length (Å) | Static variance (Å²) | Thermal σ² at 20 K (Å²) | At 300 K | Range of lengths (Å) | Range of σ² at 300 K |
| --- | --- | --- | --- | --- | --- | --- | --- |
| K–Se from 3.35 Å | 4 | 3.386 | 0.0013 | 0.0060 | 0.0274 | 3.351 to 3.441 | 0.0246 to 0.0333 |
| K–Se from 3.75 Å | 2 | 3.806 | 0.0027 | 0.0098 | 0.0713 | 3.755 to 3.858 | 0.0644 to 0.0781 |
| K–Se from 4.24 Å | 1 | 4.235 | 0.0000 | 0.0099 | 0.0731 | 4.235 to 4.235 | 0.0731 to 0.0731 |
| K–Br from 3.12 Å | 29 | 3.297 | 0.0074 | 0.0061 | 0.0276 | 3.125 to 3.475 | 0.0156 to 0.0488 |
| K–Br from 4.03 Å | 2 | 4.093 | 0.0046 | 0.0110 | 0.0842 | 4.026 to 4.161 | 0.0831 to 0.0853 |
| Mn–Se | 10 | 2.577 | 0.0040 | 0.0027 | 0.0070 | 2.510 to 2.732 | 0.0050 to 0.0137 |
| Mn–Br | 11 | 2.576 | 0.0043 | 0.0028 | 0.0074 | 2.507 to 2.726 | 0.0052 to 0.0142 |

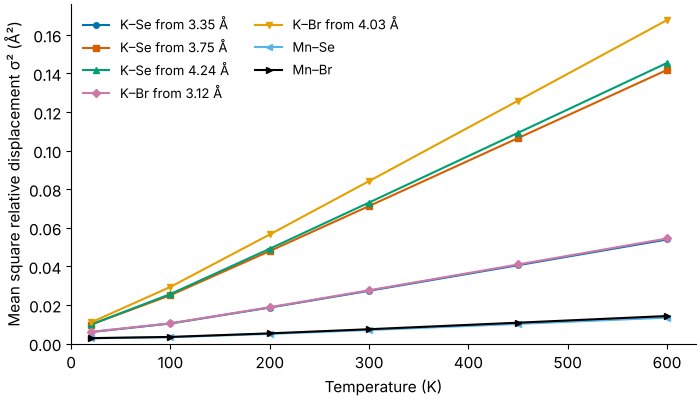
The mean σ² of each kind of near contact in S57. A stiff bond has a small value that rises slowly.

#### Pair distribution

Every pair within 13.5 Å adds a Gaussian of variance σ² at its distance. With ρᵢⱼ(r) the pairs of two elements per Å and per atom, each counted from both of its atoms, ρ the atoms per Å³ and w an element's weight, G(r) = Σ wᵢ·wⱼ·ρᵢⱼ(r)/(⟨w⟩²·r) − 4πr·ρ. Here ρ = 1/30.008. For X-rays w is taken as the atomic number, and for neutrons it is the natural element's scattering length in pymatgen's table. That length is negative for Mn, whose pairs with the other elements give negative peaks. At 300 K, in 1/Å²:

| r (Å) | X-rays | neutrons |
| --- | --- | --- |
| 1.20 | −0.50 | −0.50 |
| 1.30 | −0.54 | −0.54 |
| 1.40 | −0.59 | −0.59 |
| 1.50 | −0.63 | −0.63 |
| 1.60 | −0.67 | −0.67 |
| 1.70 | −0.71 | −0.71 |
| 1.80 | −0.75 | −0.75 |
| 1.90 | −0.80 | −0.80 |
| 2.00 | −0.84 | −0.84 |
| 2.10 | −0.88 | −0.88 |
| 2.20 | −0.92 | −0.92 |
| 2.30 | −0.94 | −1.01 |
| 2.40 | −0.37 | −2.13 |
| 2.50 | 1.75 | −6.07 |
| 2.60 | 1.64 | −6.00 |
| 2.70 | −0.12 | −2.92 |
| 2.80 | −0.81 | −1.72 |
| 2.90 | −0.99 | −1.12 |
| 3.00 | −0.80 | −0.36 |
| 3.10 | −0.31 | 0.77 |
| 3.20 | 0.15 | 1.76 |
| 3.30 | 0.26 | 1.98 |
| 3.40 | 0.02 | 1.46 |
| 3.50 | −0.27 | 0.81 |
| 3.60 | −0.30 | 0.74 |
| 3.70 | 0.06 | 1.45 |
| 3.80 | 0.64 | 2.51 |
| 3.90 | 1.18 | 3.34 |
| 4.00 | 1.59 | 3.98 |
| 4.10 | 1.83 | 4.50 |
| 4.20 | 1.69 | 4.30 |
| 4.30 | 1.10 | 2.95 |
| 4.40 | 0.37 | 1.03 |
| 4.50 | −0.14 | −0.55 |
| 4.60 | −0.30 | −1.40 |
| 4.70 | −0.28 | −1.69 |
| 4.80 | −0.28 | −1.79 |
| 4.90 | −0.41 | −1.93 |
| 5.00 | −0.61 | −2.07 |
| 5.10 | −0.79 | −2.01 |
| 5.20 | −0.91 | −1.68 |
| 5.30 | −0.97 | −1.26 |
| 5.40 | −0.94 | −0.99 |
| 5.50 | −0.83 | −0.94 |
| 5.60 | −0.68 | −0.98 |
| 5.70 | −0.56 | −0.98 |
| 5.80 | −0.46 | −0.92 |
| 5.90 | −0.35 | −0.85 |
| 6.00 | −0.18 | −0.82 |
| 6.10 | 0.03 | −0.78 |
| 6.20 | 0.28 | −0.74 |
| 6.30 | 0.52 | −0.72 |
| 6.40 | 0.69 | −0.62 |
| 6.50 | 0.71 | −0.24 |
| 6.60 | 0.64 | 0.45 |
| 6.70 | 0.57 | 1.20 |
| 6.80 | 0.50 | 1.69 |
| 6.90 | 0.42 | 1.82 |
| 7.00 | 0.34 | 1.69 |
| 7.10 | 0.28 | 1.46 |
| 7.20 | 0.21 | 1.23 |
| 7.30 | 0.12 | 1.04 |
| 7.40 | 0.04 | 0.91 |
| 7.50 | −0.05 | 0.78 |
| 7.60 | −0.16 | 0.60 |
| 7.70 | −0.26 | 0.32 |
| 7.80 | −0.36 | −0.06 |
| 7.90 | −0.42 | −0.42 |
| 8.00 | −0.43 | −0.63 |

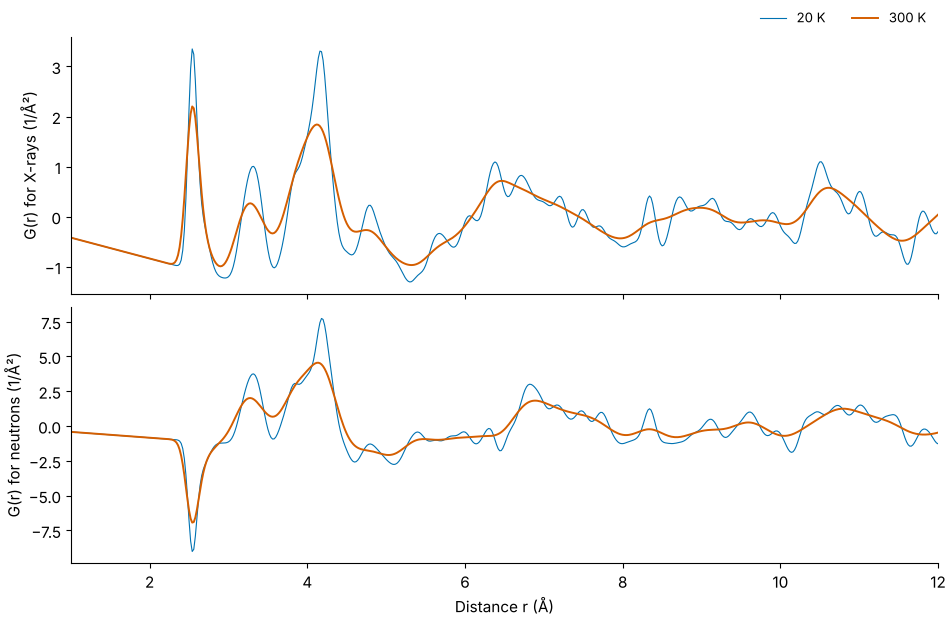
The reduced pair distribution function of S57 at 20 and 300 K, weighted for X-rays and for neutrons. The peaks' widths come from harmonic vibration alone, with no instrument's blur.

#### Kinetic energies and isotopes

An atom's kinetic energy K is half of its share of every mode's energy, and its mean force constant is its mass times its mean square angular frequency. K exceeds the classical 3kT/2 by an amount that, when hot, goes as the force constant over the mass, so among one element's sites the stiffest draws the heavy isotopes most. Modes too soft to count elsewhere are given their classical energy here. For a nominal isotope one unit heavier than the element's mean mass m, whether or not it has one, ln β = (K/kT − 3/2)/(m + 1), to first order in the mass. For the first site below at 300 K that is (39.590/25.852 − 1.5)/(39.10 + 1) = 0.78×10⁻³. Between two phases at equilibrium the difference of their 1000 ln β is the vibrational part of the fractionation, per thousand. In the heaviest elements the nucleus's size matters more.

| Element | Atoms | Nearest neighbour (Å) | K at 20 K (meV) | K at 300 K | K at 600 K | Force constant (N/m) | 1000 ln β at 300 K | At 600 K |
| --- | --- | --- | --- | --- | --- | --- | --- | --- |
| K | 1 | 3.291 | 9.438 | 39.590 | 77.964 | 25 | 0.78 | 0.20 |
| K | 1 | 3.218 | 10.084 | 39.719 | 78.029 | 29 | 0.91 | 0.23 |
| K | 1 | 3.125 | 11.475 | 40.008 | 78.175 | 38 | 1.19 | 0.30 |
| K | 1 | 3.167 | 10.040 | 39.750 | 78.044 | 30 | 0.94 | 0.24 |
| K | 1 | 3.244 | 9.514 | 39.613 | 77.975 | 26 | 0.81 | 0.20 |
| Mn | 1 | 2.527 | 14.570 | 40.952 | 78.657 | 96 | 1.50 | 0.38 |
| Mn | 1 | 2.624 | 12.646 | 40.350 | 78.349 | 69 | 1.09 | 0.27 |
| Mn | 1 | 2.507 | 15.293 | 41.178 | 78.772 | 106 | 1.66 | 0.42 |
| Mn | 1 | 2.535 | 15.463 | 41.189 | 78.777 | 107 | 1.67 | 0.42 |
| Mn | 1 | 2.511 | 15.276 | 41.146 | 78.756 | 105 | 1.64 | 0.41 |
| Se | 1 | 2.550 | 12.384 | 40.381 | 78.366 | 102 | 0.78 | 0.20 |
| Se | 1 | 2.535 | 12.027 | 40.290 | 78.320 | 96 | 0.73 | 0.18 |
| Se | 1 | 2.510 | 12.304 | 40.406 | 78.379 | 103 | 0.79 | 0.20 |
| Br | 1 | 2.507 | 8.696 | 39.623 | 77.982 | 54 | 0.40 | 0.10 |
| Br | 1 | 2.559 | 9.039 | 39.706 | 78.024 | 59 | 0.44 | 0.11 |
| Br | 1 | 2.511 | 7.954 | 39.522 | 77.931 | 48 | 0.36 | 0.09 |
| Br | 1 | 2.624 | 9.098 | 39.593 | 77.965 | 52 | 0.39 | 0.10 |
| Br | 1 | 2.549 | 8.847 | 39.600 | 77.970 | 53 | 0.39 | 0.10 |
| Br | 1 | 2.542 | 9.078 | 39.644 | 77.992 | 55 | 0.41 | 0.10 |
| Br | 1 | 2.527 | 8.715 | 39.616 | 77.978 | 54 | 0.40 | 0.10 |
| Br | 1 | 2.560 | 8.379 | 39.521 | 77.930 | 47 | 0.36 | 0.09 |
| Br | 1 | 2.669 | 8.815 | 39.538 | 77.938 | 48 | 0.36 | 0.09 |

### Limits

As a test, six supercells were drawn from the harmonic phonons' own distribution of displacements, with zero-point motion. This is the rms force that the harmonic constants miss in them, as a share of the whole, at the first of 100, 300 and 600 K where it passes 40%. The test's supercell is smaller than the phonons', and has harmonic constants of its own. A large share need not shift an element's mean frequency much.

| T (K) | All atoms of S57 | K | Mn | Se | Br |
| --- | --- | --- | --- | --- | --- |
| 300 | 33% | 41% | 30% | 27% | 35% |
| 600 | 52% | 62% | 49% | 43% | 53% |

The motion is harmonic, so the peaks are symmetric. These values have no error bar of their own. For these phonons DFT's structure of S57 was relaxed afresh in the learned potential, which changed it by 0.7% in volume and up to 1.20 Å in an atom's place. The phonons are those of the result, which can differ from the search's structure too. The potential has no spins, so magnetic order, its heat capacity and its coupling to the lattice are left out. In S57 52% of the rms force at 600 K isn't harmonic, so its values at that temperature and above are rough. For K in S57 41% of the rms force isn't harmonic at 300 K, so that element's motion is rough from there. No separate long-range electric term is added to the phonons, so the splitting of longitudinal from transverse optical modes is missing at Γ and rough near it.

Relaxed in the learned potential, S57 has the same structure as S21, with no atom over 0.01 Å from its counterpart. So these values are that one structure's, and can't tell those polymorphs apart.

## Optical properties of K5Mn5Se3Br9 in polymorph S57

It is one ordered structure, in space group P1.

#### Set-up

The cell has 22 atoms, and these vectors in Å, which fix the axes x, y and z and all fractional coordinates: a₁ = (4.2048, -0.0050, 0.0099); a₂ = (1.5581, 10.0158, 0.0361); a₃ = (0.6837, 3.5074, 15.5717). The ground state is that of r²SCAN+rVV10 in VASP, at 600 eV on a 6×3×2 mesh, with 201 valence electrons. A Hubbard U − J of 1.6 eV on the d shell of Mn is added, as calculated in VASP for this composition, chosen within the range tried to match HSE06's moment, and the structure is kept as it was relaxed, without a U and with the relaxation's own spins. The spins are in the lowest collinear order that was found for a cell of 22 atoms, with opposed sublattices.

```
       N       E                     dE             d eps       ncg     rms          rms(c)
DAV:   1     0.401574523955E+04    0.40157E+04   -0.87509E+04 11224   0.183E+03
DAV:   2     0.617272209187E+03   -0.33985E+04   -0.32997E+04 18492   0.115E+03
DAV:   3    -0.195652233203E+03   -0.81292E+03   -0.77420E+03 19692   0.670E+02
DAV:   4    -0.345753290680E+03   -0.15010E+03   -0.14477E+03 19840   0.362E+02
DAV:   5    -0.372755168853E+03   -0.27002E+02   -0.26118E+02 19840   0.126E+02
DAV:   6    -0.380177368939E+03   -0.74222E+01   -0.71446E+01 19840   0.457E+01    0.486E+01
DAV:   7    -0.306503282128E+03    0.73674E+02   -0.17612E+02 17456   0.123E+02    0.142E+01
DAV:   8    -0.309324791635E+03   -0.28215E+01   -0.33246E+01 19840   0.453E+01    0.876E+00
DAV:   9    -0.309780819752E+03   -0.45603E+00   -0.14105E+01 19080   0.342E+01    0.481E+00
DAV:  10    -0.310039334866E+03   -0.25852E+00   -0.43171E+00 18912   0.145E+01    0.332E+00
DAV:  11    -0.310077640113E+03   -0.38305E-01   -0.15308E+00 17168   0.213E+01    0.125E+00
DAV:  12    -0.310117302224E+03   -0.39662E-01   -0.31155E-01 19464   0.451E+00    0.823E-01
DAV:  13    -0.310122698322E+03   -0.53961E-02   -0.10398E-01 19208   0.378E+00    0.485E-01
DAV:  14    -0.310126073534E+03   -0.33752E-02   -0.30299E-02 18892   0.163E+00    0.337E-01
DAV:  15    -0.310126044621E+03    0.28913E-04   -0.12473E-02 19160   0.134E+00    0.137E-01
DAV:  16    -0.310125911138E+03    0.13348E-03   -0.47148E-03 19332   0.598E-01    0.914E-02
DAV:  17    -0.310125271176E+03    0.63996E-03   -0.16298E-03 18568   0.446E-01    0.692E-02
DAV:  18    -0.310125092218E+03    0.17896E-03   -0.12165E-03 18300   0.284E-01    0.589E-02
DAV:  19    -0.310125063459E+03    0.28759E-04   -0.32869E-04 16480   0.172E-01    0.378E-02
DAV:  20    -0.310124979937E+03    0.83521E-04   -0.15137E-04 14568   0.265E-01    0.189E-02
DAV:  21    -0.310124981833E+03   -0.18957E-05   -0.27659E-04 14872   0.184E-01    0.164E-02
DAV:  22    -0.310124986875E+03   -0.50415E-05   -0.11748E-04 14532   0.910E-02    0.982E-03
DAV:  23    -0.310124985031E+03    0.18435E-05   -0.61757E-06  8360   0.543E-02
   1 F= -.31012499E+03 E0= -.31012499E+03  d E =-.852680E-71  mag=     5.0001
```

Its density was then held while many empty bands were found on other meshes. ε₂ is the sum of the squared dipoles of all the vertical transitions at each energy, integrated by tetrahedra, and ε₁ follows from it by the Kramers–Kronig relation. This treats electrons and holes as independent, so it has no excitons, no local fields and no transitions that need a phonon. These are the optical run's main settings.

```
ENCUT = 600
NBANDS = 293
ISMEAR = -5
SIGMA = 0.03
ISPIN = 2
LDAU = True
LDAUL = -1 2 -1 -1
LDAUU = 0.0 1.6 0.0 0.0
METAGGA = R2SCAN
LUSE_VDW = True
BPARAM = 11.95
CPARAM = 0.0093
ICHARG = 11
LOPTICS = True
OMEGAMAX = 120
NEDOS = 12001
CSHIFT = 1e-06
```

#### Convergence

On the 4×2×1 mesh VASP's real part begins with the static tensor:

```
  frequency dependent      REAL DIELECTRIC FUNCTION (independent particle, no local field effects) density-density
     E(ev)        X           Y           Z          XY          YZ          ZX
    0.000000    3.940942    3.683767    3.726867   -0.034998    0.008638   -0.012731
```

On the 5×3×2 mesh VASP's real part begins with the static tensor:

```
  frequency dependent      REAL DIELECTRIC FUNCTION (independent particle, no local field effects) density-density
     E(ev)        X           Y           Z          XY          YZ          ZX
    0.000000    3.879097    3.679529    3.710504   -0.035430    0.005336   -0.010634
```

| Mesh | Distinct points | Bands | Complete to (eV) | Least direct gap (eV) | ε₁(0) along x | Along y | Along z | Mean |
| --- | --- | --- | --- | --- | --- | --- | --- | --- |
| 4×2×1 | 6 | 304 | 23.47 | 2.606 | 3.941 | 3.684 | 3.727 | 3.784 |
| 5×3×2 | 16 | 304 | 23.51 | 2.606 | 3.879 | 3.679 | 3.711 | 3.756 |

A run is complete up to its top band's lowest level, measured from the valence top. VASP rounds the number of bands up to suit its processors, so two meshes can have unlike numbers. The finer mesh is the one used from here on. As a check, the static limit was also summed directly from the dipoles at the mesh's points, as ε = 1 + (8π e²/V) Σ w r²/ΔE, where r² is the squared dipole as a mean over x, y and z, with e² = 14.400 eV Å, V = 655.36 Å³ and w each point's weight with its spins. That gives 3.759, against 3.756 from VASP. Up to 21 eV, where both runs are complete, this sum is 3.681 on the coarser mesh and 3.645 on the finer. The table shows how this sum and the oscillator strengths build up with the transitions' energy.

| Up to (eV) | ε₁(0) so far | Electrons' worth of strength |
| --- | --- | --- |
| 3 | 1.017 | 0.07 |
| 4 | 1.168 | 1.00 |
| 5 | 1.484 | 4.06 |
| 6 | 1.790 | 8.46 |
| 7 | 2.103 | 14.78 |
| 8 | 2.457 | 24.25 |
| 9 | 2.765 | 34.81 |
| 10 | 3.009 | 45.22 |
| 12 | 3.303 | 61.78 |
| 14 | 3.443 | 72.90 |
| 16 | 3.523 | 81.36 |
| 18 | 3.575 | 88.45 |
| 20 | 3.620 | 96.23 |
| 22 | 3.674 | 107.61 |
| 24 | 3.716 | 117.91 |
| 26 | 3.736 | 123.93 |
| 28 | 3.743 | 126.30 |
| 30 | 3.746 | 127.42 |
| all | 3.759 | 141.38 |

A complete set of bands would give about the cell's 201 electrons, so 60 are missing, all in transitions above 23.51 eV. One electron's strength at the energy ΔE adds (4π e² ħ²/mV)/ΔE² = 2.10 eV²/ΔE² to the static permittivity. So the permittivity here is too low, by at most 60 × 2.10/23.51² = 0.23, and by less as far as those transitions lie higher.

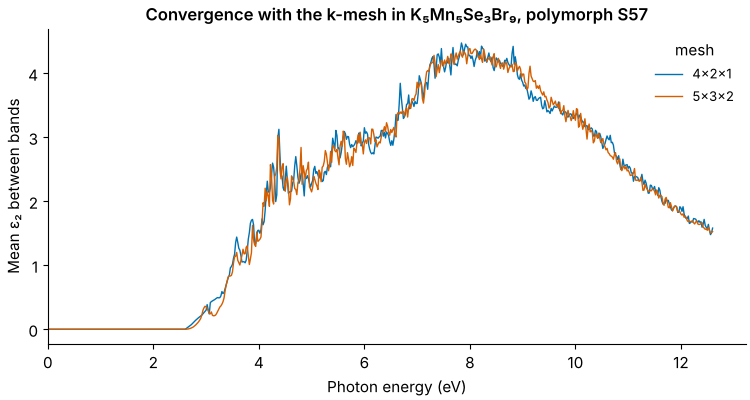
The mean ε₂ of transitions between bands on each k-mesh, as calculated, with no shift and no further smoothing.

#### The gap

The band edges were sought on the finer mesh and in a further run at the held density, at Γ and at the points where the band edges lay without a U. These are VASP's levels in eV round the gap, where the edges and the least direct gap lie.

```
 spin component 2
 k-point     1 :       0.0000    0.0000    0.0000
  band No.  band energies     occupation
     97       1.3559      1.00000
     98       1.6965      1.00000
     99       4.4131      0.00000
    100       4.6177      0.00000
 spin component 1
 k-point     1 :       0.0000    0.0000    0.0000
  band No.  band energies     occupation
    102       1.3034      1.00000
    103       1.6202      1.00000
    104       4.2263      0.00000
    105       4.6894      0.00000
```

So r²SCAN+rVV10+U has the valence top at Γ, spin 2 and the conduction bottom at Γ, spin 1, and its gap is 4.2263 − 1.6965 = 2.530 eV. The least direct gap is 2.606 eV, at Γ, spin 1.

A semilocal functional tends to make gaps too narrow, so the levels were calculated again in the hybrid HSE06, with no U. A gap needs fewer k-points than a spectrum does. It was run at 500 eV on a 3×2×1 mesh, with the points where the band edges lay without a U added at no weight where the mesh lacks them. r²SCAN+U was run first with the same settings and no rVV10, to give the starting orbitals and a gap to compare with.

```
 spin component 1
 k-point     1 :       0.0000    0.0000    0.0000
  band No.  band energies     occupation
    102       1.3163      1.00000
    103       1.6421      1.00000
    104       4.3022      0.00000
    105       4.7227      0.00000
 k-point     2 :       0.3333    0.0000    0.0000
  band No.  band energies     occupation
    102       0.8525      1.00000
    103       1.4132      1.00000
    104       4.4557      0.00000
    105       4.8073      0.00000
 k-point     3 :       0.0000    0.5000    0.0000
  band No.  band energies     occupation
    102       1.3150      1.00000
    103       1.5939      1.00000
    104       4.6458      0.00000
    105       4.6835      0.00000
 k-point     4 :       0.3333    0.5000    0.0000
  band No.  band energies     occupation
    102       0.8489      1.00000
    103       1.4211      1.00000
    104       4.4665      0.00000
    105       4.7904      0.00000
 k-point     5 :      -0.5000   -0.5000   -0.5000
  band No.  band energies     occupation
    102       0.8128      1.00000
    103       1.3509      1.00000
    104       4.4515      0.00000
    105       4.7988      0.00000
 spin component 2
 k-point     1 :       0.0000    0.0000    0.0000
  band No.  band energies     occupation
     97       1.3796      1.00000
     98       1.7138      1.00000
     99       4.4913      0.00000
    100       4.6545      0.00000
 k-point     2 :       0.3333    0.0000    0.0000
  band No.  band energies     occupation
     97       0.7696      1.00000
     98       1.1769      1.00000
     99       4.5915      0.00000
    100       4.7831      0.00000
 k-point     3 :       0.0000    0.5000    0.0000
  band No.  band energies     occupation
     97       1.3787      1.00000
     98       1.7052      1.00000
     99       4.6585      0.00000
    100       4.9044      0.00000
 k-point     4 :       0.3333    0.5000    0.0000
  band No.  band energies     occupation
     97       0.7864      1.00000
     98       1.1747      1.00000
     99       4.5990      0.00000
    100       4.7946      0.00000
 k-point     5 :      -0.5000   -0.5000   -0.5000
  band No.  band energies     occupation
     97       0.5790      1.00000
     98       1.0171      1.00000
     99       4.8015      0.00000
    100       4.8195      0.00000
```

Its gap is 4.3022 − 1.7138 = 2.588 eV, and its least direct gap among these few points 2.660 eV. The hybrid then took these settings and cycles.

```
ENCUT = 500
NBANDS = 128
ISPIN = 2
GGA = PE
LHFCALC = True
HFSCREEN = 0.20787
PRECFOCK = Fast
```

```
       N       E                     dE             d eps       ncg     rms          rms(c)
DAV:   1    -0.153048148654E+03   -0.15305E+03   -0.23006E+00  4144   0.156E+01    0.209E+00
DAV:   2    -0.153074093074E+03   -0.25944E-01   -0.21286E-01  5104   0.286E+00    0.155E+00
DAV:   3    -0.153072820257E+03    0.12728E-02   -0.11718E-02  4864   0.109E+00    0.117E+00
DAV:   4    -0.153070998481E+03    0.18218E-02   -0.22825E-03  2976   0.274E-01    0.885E-01
DAV:   5    -0.153070285270E+03    0.71321E-03   -0.11671E-03  2512   0.295E-01    0.668E-01
DAV:   6    -0.153070102262E+03    0.18301E-03   -0.14230E-03  2496   0.359E-01    0.504E-01
DAV:   7    -0.153070091027E+03    0.11235E-04   -0.73203E-04  2272   0.349E-01
   1 F= -.15307009E+03 E0= -.15307009E+03  d E =-.150707E-48  mag=     5.0000
```

These are its levels at every point that was run.

```
 spin component 1
 k-point     1 :       0.0000    0.0000    0.0000
  band No.  band energies     occupation
    102       0.8933      1.00000
    103       1.2366      1.00000
    104       4.4419      0.00000
    105       5.0058      0.00000
 k-point     2 :       0.3333    0.0000    0.0000
  band No.  band energies     occupation
    102       0.4304      1.00000
    103       1.0118      1.00000
    104       4.7732      0.00000
    105       5.1558      0.00000
 k-point     3 :       0.0000    0.5000    0.0000
  band No.  band energies     occupation
    102       0.8918      1.00000
    103       1.1871      1.00000
    104       4.8792      0.00000
    105       4.9399      0.00000
 k-point     4 :       0.3333    0.5000    0.0000
  band No.  band energies     occupation
    102       0.4243      1.00000
    103       1.0203      1.00000
    104       4.7851      0.00000
    105       5.1356      0.00000
 k-point     5 :      -0.5000   -0.5000   -0.5000
  band No.  band energies     occupation
    102       0.3935      1.00000
    103       0.9437      1.00000
    104       4.7512      0.00000
    105       5.1597      0.00000
 spin component 2
 k-point     1 :       0.0000    0.0000    0.0000
  band No.  band energies     occupation
     97       0.9604      1.00000
     98       1.2926      1.00000
     99       4.6107      0.00000
    100       4.9103      0.00000
 k-point     2 :       0.3333    0.0000    0.0000
  band No.  band energies     occupation
     97       0.3345      1.00000
     98       0.7594      1.00000
     99       4.8666      0.00000
    100       5.0952      0.00000
 k-point     3 :       0.0000    0.5000    0.0000
  band No.  band energies     occupation
     97       0.9595      1.00000
     98       1.2841      1.00000
     99       4.9108      0.00000
    100       5.1394      0.00000
 k-point     4 :       0.3333    0.5000    0.0000
  band No.  band energies     occupation
     97       0.3543      1.00000
     98       0.7563      1.00000
     99       4.8736      0.00000
    100       5.1097      0.00000
 k-point     5 :      -0.5000   -0.5000   -0.5000
  band No.  band energies     occupation
     97       0.1558      1.00000
     98       0.5948      1.00000
     99       5.0747      0.00000
    100       5.1019      0.00000
```

The valence top lies at Γ in spin 2 and the conduction bottom at Γ in spin 1, so the gap is 4.4419 − 1.2926 = 3.149 eV. Among these points the least direct gap is 3.205 eV, at Γ. At the same settings the hybrid thus changes the gap by +0.561 eV. Those settings, with no rVV10, a lower cutoff and fewer points, take the gap from r²SCAN+rVV10+U's 2.530 to 2.588 eV, which no error bar here covers. Against the gap of the spectrum's own bands, HSE06's lies 3.1493 − 2.5298 = 0.6195 eV higher. Moving all their empty levels up by that puts their least direct gap at 2.606 + 0.619 = 3.23 eV.

These are the gaps within each spin, from the levels of those two runs.

| Spin | r²SCAN+U (eV) | HSE06 (eV) | Change |
| --- | --- | --- | --- |
| 1 | 2.660 | 3.205 | +0.545 |
| 2 | 2.778 | 3.318 | +0.540 |

For an error bar both were run again on a 3×1×1 mesh. First r²SCAN+U, then HSE06:

```
 spin component 2
 k-point     1 :       0.0000    0.0000    0.0000
  band No.  band energies     occupation
     97       1.3802      1.00000
     98       1.7145      1.00000
     99       4.4921      0.00000
    100       4.6565      0.00000
 spin component 1
 k-point     1 :       0.0000    0.0000    0.0000
  band No.  band energies     occupation
    102       1.3162      1.00000
    103       1.6432      1.00000
    104       4.3029      0.00000
    105       4.7249      0.00000
```

```
 spin component 2
 k-point     1 :       0.0000    0.0000    0.0000
  band No.  band energies     occupation
     97       0.9586      1.00000
     98       1.2915      1.00000
     99       4.6158      0.00000
    100       4.9132      0.00000
 spin component 1
 k-point     1 :       0.0000    0.0000    0.0000
  band No.  band energies     occupation
    102       0.8920      1.00000
    103       1.2351      1.00000
    104       4.4455      0.00000
    105       5.0090      0.00000
```

Here the gaps are 4.3029 − 1.7145 = 2.588 eV and 4.4455 − 1.2915 = 3.154 eV, so the hybrid's change is +0.566 eV. HSE06's gaps on the two meshes differ by |3.1493 − 3.1540| = 0.0047 eV.

Heavy atoms' orbitals make up part of the band edges, so r²SCAN+U was also run with spinors and spin–orbit coupling, self-consistently on a 3×2×1 mesh with the points where the band edges lay without a U added, and with the spins along z. Without the coupling it gave edges that are already printed above. These are the edges with it, where each level holds one electron.

```
 k-point     1 :       0.0000    0.0000    0.0000
  band No.  band energies     occupation
    198       1.3296      1.00000
    199       1.3870      1.00000
    200       1.6579      1.00000
    201       1.7307      1.00000
    202       4.3031      0.00000
    203       4.4920      0.00000
    204       4.6548      0.00000
    205       4.7227      0.00000
```

The gap goes from 4.3022 − 1.7138 = 2.588 eV to 4.3031 − 1.7307 = 2.572 eV, a change of -0.016 eV. Added to HSE06's gap, that gives 3.13 eV. The spectrum below leaves the coupling out.

#### Which transitions are allowed

A transition's oscillator strength along an axis is f = ΔE |r|² / (ħ²/2m), with r the dipole between its two states, read from VASP's file WAVEDER. It is added up over degenerate levels, for one spin. ħ²/2m is 3.810 eV Å². Here and below, physical constants are CODATA's. V1 is the highest filled band and C1 the lowest empty one. Here a transition counts as allowed if f reaches 0.05 along some axis, as forbidden if it stays under 0.001, and as weak in between. These are the lowest at the points of the further run, among those from at most the 11 highest filled bands to at most the 7 lowest empty ones, with r²SCAN+rVV10+U's own energies.

At Γ:

| ΔE (eV) | Spin | From | To | r² along x, y, z (Å²) | f along x | f along y | f along z | Kind |
| --- | --- | --- | --- | --- | --- | --- | --- | --- |
| 2.606 | 1 | V1 (Se p 42%, Mn d 37% and Br p 16%) | C1 (K s 20%, Mn d 19%, Mn s 17%, Se s 17% and Br s 13%) | 0.7134, 0.1069, 0.1762 | 0.4879 | 0.0731 | 0.1205 | allowed |
| 2.717 | 2 | V1 (Se p 52% and Mn d 38%) | C1 (K s 20%, Br s 20%, Mn d 17%, Mn s 15% and Se s 11%) | 0.2854, 0.0351, 0.0504 | 0.2035 | 0.0250 | 0.0360 | allowed |
| 2.921 | 2 | V1 (Se p 52% and Mn d 38%) | C2 (Mn d 86%) | 0.1511, 0.0002, 0.0532 | 0.1158 | 0.0002 | 0.0408 | allowed |
| 2.923 | 1 | V2 (Se p 50% and Mn d 37%) | C1 (K s 20%, Mn d 19%, Mn s 17%, Se s 17% and Br s 13%) | 1.1682, 0.0000, 0.0548 | 0.8962 | 0.0000 | 0.0421 | allowed |
| 3.057 | 2 | V2 (Se p 51% and Mn d 33%) | C1 (K s 20%, Br s 20%, Mn d 17%, Mn s 15% and Se s 11%) | 0.0254, 0.0388, 0.2852 | 0.0204 | 0.0312 | 0.2288 | allowed |
| 3.061 | 1 | V3 (Se p 47%, Mn d 35% and Br p 14%) | C1 (K s 20%, Mn d 19%, Mn s 17%, Se s 17% and Br s 13%) | 0.7799, 0.0190, 0.1774 | 0.6267 | 0.0152 | 0.1425 | allowed |
| 3.069 | 1 | V1 (Se p 42%, Mn d 37% and Br p 16%) | C2 (Mn d 73%) | 0.1925, 0.0055, 0.0000 | 0.1551 | 0.0045 | 0.0000 | allowed |
| 3.074 | 1 | V1 (Se p 42%, Mn d 37% and Br p 16%) | C3 (Mn d 89%) | 0.0039, 0.0050, 0.0021 | 0.0032 | 0.0040 | 0.0017 | weak |
| 3.257 | 2 | V1 (Se p 52% and Mn d 38%) | C3 (Mn d 90%) | 0.0006, 0.0001, 0.0017 | 0.0005 | 0.0001 | 0.0015 | weak |
| 3.262 | 2 | V2 (Se p 51% and Mn d 33%) | C2 (Mn d 86%) | 0.0003, 0.0002, 0.0204 | 0.0003 | 0.0001 | 0.0175 | weak |
| 3.280 | 2 | V1 (Se p 52% and Mn d 38%) | C4 (Mn d 80%) | 0.3623, 0.0035, 0.0223 | 0.3120 | 0.0030 | 0.0192 | allowed |
| 3.296 | 2 | V1 (Se p 52% and Mn d 38%) | C5 (Mn d 90%) | 0.0819, 0.0146, 0.0283 | 0.0709 | 0.0127 | 0.0245 | allowed |

At (-0.5, -0.5, -0.5):

| ΔE (eV) | Spin | From | To | r² along x, y, z (Å²) | f along x | f along y | f along z | Kind |
| --- | --- | --- | --- | --- | --- | --- | --- | --- |
| 3.089 | 1 | V1 (Se p 38%, Mn d 34% and Br p 24%) | C1 (Mn d 87%) | 0.0022, 0.0025, 0.0105 | 0.0018 | 0.0020 | 0.0085 | weak |
| 3.447 | 1 | V1 (Se p 38%, Mn d 34% and Br p 24%) | C2 (Mn d 95%) | 0.0052, 0.0000, 0.0004 | 0.0047 | 0.0000 | 0.0004 | weak |
| 3.489 | 1 | V1 (Se p 38%, Mn d 34% and Br p 24%) | C3 (Mn d 90%) | 0.0018, 0.0075, 0.0063 | 0.0016 | 0.0069 | 0.0057 | weak |
| 3.555 | 1 | V1 (Se p 38%, Mn d 34% and Br p 24%) | C4 (Mn d 88%) | 0.0469, 0.0115, 0.0746 | 0.0437 | 0.0108 | 0.0696 | allowed |
| 3.583 | 1 | V1 (Se p 38%, Mn d 34% and Br p 24%) | C5 (Mn d 88%) | 0.0197, 0.0000, 0.0006 | 0.0185 | 0.0000 | 0.0005 | weak |
| 3.631 | 1 | V2 (Se p 53%, Mn d 26% and Br p 17%) | C1 (Mn d 87%) | 0.0009, 0.0001, 0.0264 | 0.0008 | 0.0001 | 0.0252 | weak |
| 3.721 | 1 | V1 (Se p 38%, Mn d 34% and Br p 24%) | C6 (Mn d 87%) | 0.0032, 0.0000, 0.0019 | 0.0031 | 0.0000 | 0.0019 | weak |
| 3.754 | 1 | V1 (Se p 38%, Mn d 34% and Br p 24%) | C7 (Mn d 79%) | 0.0209, 0.0123, 0.0070 | 0.0206 | 0.0121 | 0.0069 | weak |
| 3.777 | 2 | V1 (Se p 55%, Mn d 27% and Br p 13%) | C1 (Mn d 86%) | 0.0355, 0.0008, 0.0086 | 0.0352 | 0.0008 | 0.0085 | weak |
| 3.781 | 1 | V3 (Se p 62%, Br p 17% and Mn d 16%) | C1 (Mn d 87%) | 0.0013, 0.0013, 0.0043 | 0.0013 | 0.0013 | 0.0043 | weak |
| 3.794 | 2 | V1 (Se p 55%, Mn d 27% and Br p 13%) | C2 (Mn d 88%) | 0.0173, 0.0035, 0.0342 | 0.0173 | 0.0035 | 0.0340 | weak |
| 3.866 | 1 | V4 (Se p 40%, Br p 32% and Mn d 23%) | C1 (Mn d 87%) | 0.0126, 0.0000, 0.0000 | 0.0128 | 0.0000 | 0.0000 | weak |

The lowest transition, at Γ, goes from Se p 42%, Mn d 37% and Br p 16% to K s 20%, Mn d 19%, Mn s 17%, Se s 17% and Br s 13%. It is allowed, with f = 0.488 along x.

#### The spectrum

These are rows of VASP's imaginary part, every 0.1 eV and then every 0.5, on the 5×3×2 mesh, from just under the gap, before any shift.

```
  frequency dependent IMAGINARY DIELECTRIC FUNCTION (independent particle, no local field effects) density-density
     E(ev)      X         Y         Z        XY        YZ        ZX
    2.400000    0.000000    0.000000    0.000000    0.000000    0.000000    0.000000
    2.500000    0.000000    0.000000    0.000000    0.000000    0.000000    0.000000
    2.600000    0.000000    0.000000    0.000000    0.000000    0.000000    0.000000
    2.700000    0.032329    0.002991    0.004636   -0.008392    0.003035   -0.010286
    2.800000    0.155055    0.014213    0.023323   -0.033717    0.012282   -0.051428
    2.900000    0.421506    0.034646    0.060026   -0.074888    0.025785   -0.134354
    3.000000    0.890518    0.038550    0.117430   -0.089676    0.029649   -0.246026
    3.100000    0.621874    0.040670    0.202660   -0.023852   -0.023760   -0.144875
    3.200000    0.606495    0.029873    0.107504   -0.031940    0.007722    0.025138
    3.300000    0.909939    0.047055    0.209819    0.004555    0.009133    0.091383
    3.400000    1.780981    0.089532    0.400058   -0.012238   -0.000419    0.262490
    3.500000    2.016243    0.176999    0.494995   -0.055876   -0.071607    0.243892
    3.600000    1.882411    0.380440    0.908367   -0.026552   -0.198606    0.115120
    3.700000    2.065436    0.643895    1.213196   -0.188225   -0.223738   -0.075240
    3.800000    1.466233    0.685055    1.211777   -0.030506   -0.251306   -0.091577
    3.900000    1.672128    0.996450    1.150395   -0.214728    0.034669   -0.223919
    4.000000    1.679111    1.301226    1.120085   -0.248325   -0.013037    0.017602
    4.100000    1.907274    1.694454    1.748212   -0.196331    0.149646   -0.118055
    4.200000    1.797268    2.301440    1.595473   -0.178679    0.148325   -0.131928
    4.300000    2.792335    1.977689    2.195373   -0.294454    0.139305    0.433612
    4.400000    2.372883    2.374275    2.725831   -0.371108    0.051212   -0.413945
    4.500000    2.301350    2.026275    1.941653   -0.153222   -0.272699    0.067229
    4.600000    2.075667    2.095946    1.846939    0.162561   -0.157953    0.159749
    4.700000    2.297409    1.868501    1.959043   -0.007227   -0.182961    0.287200
    4.800000    3.685012    3.516887    2.087124   -0.192120    0.229815   -0.011264
    4.900000    2.666622    2.749342    2.018688   -0.040325    0.213119    0.129598
    5.000000    2.344836    2.025928    1.991171   -0.015350    0.224330    0.114789
    5.100000    2.615357    2.089584    1.996637    0.150012    0.098563   -0.039089
    5.200000    2.711810    2.757188    2.267337   -0.032490    0.071337   -0.252262
    5.300000    2.569393    2.908084    2.492166    0.295209    0.049518   -0.103242
    5.400000    2.916857    2.830804    2.890791    0.465275    0.048587   -0.069302
    5.500000    2.663742    2.562606    2.796263   -0.006371   -0.031720   -0.022451
    5.600000    2.936232    3.341420    3.169694   -0.092357   -0.007180   -0.217750
    5.700000    2.480614    2.622360    2.685281   -0.186831    0.058268    0.043092
    5.800000    2.969416    3.144998    2.630519    0.068393    0.053077    0.022255
    5.900000    2.468332    2.791502    2.859613   -0.177678    0.051554   -0.062487
    6.000000    2.467651    3.266585    3.200976   -0.184133    0.208030   -0.082884
    6.100000    2.583519    2.996539    3.354633   -0.103019    0.171722   -0.283591
    6.200000    2.922385    2.880461    3.051231   -0.236120    0.131982   -0.279562
    6.300000    2.632576    2.936047    3.171528   -0.070844    0.214435   -0.171588
    6.400000    2.657147    2.967807    3.569405   -0.063634    0.071702   -0.058290
    6.500000    2.846488    3.147575    3.478447   -0.035488    0.260362   -0.065814
    6.600000    2.716558    2.884920    3.312024    0.028261    0.264986    0.078577
    6.700000    3.146666    3.247581    3.617430    0.036823    0.014459    0.129383
    6.800000    3.543905    3.569769    3.484700   -0.077998   -0.047518    0.168680
    6.900000    3.713351    3.810674    3.428130    0.008101   -0.023704    0.061155
    7.000000    3.775930    4.212196    3.771441   -0.016672    0.033317   -0.062204
    7.100000    3.286125    4.132313    3.421453    0.080167    0.228277   -0.024531
    7.200000    3.684427    4.577646    3.988700   -0.110144    0.158466    0.083334
    7.300000    3.949337    4.458347    4.068626   -0.268436   -0.113338   -0.069160
    7.400000    3.789853    4.626320    3.954217   -0.064842   -0.078549   -0.045886
    7.500000    3.975424    4.241267    3.996925    0.032365   -0.066419   -0.016220
    7.600000    3.838028    4.456074    4.175229   -0.007480   -0.006761   -0.080276
    7.700000    3.843482    4.406496    4.076179   -0.013052    0.073349    0.072803
    7.800000    4.094382    4.483375    4.327821   -0.174857    0.006240   -0.028856
    7.900000    4.123374    4.496392    4.407031    0.000613    0.107314   -0.034515
    8.000000    4.395454    4.526019    4.379093    0.057456    0.007126   -0.160541
    8.100000    4.458921    4.362290    4.314788    0.030522   -0.071646   -0.056349
    8.200000    4.449042    4.229258    4.270139   -0.053569    0.108531   -0.068286
    8.300000    4.449602    4.040713    4.186643    0.036624   -0.024373   -0.028198
    8.400000    4.477080    4.000365    4.082486   -0.011625    0.027066   -0.018274
    8.500000    4.238024    3.894097    4.174230    0.027866   -0.026648   -0.072287
    8.600000    4.286425    3.959173    4.264727   -0.029042   -0.064290   -0.022664
    8.700000    4.108201    4.071705    4.271778    0.148495   -0.153641   -0.005667
    8.800000    3.999416    4.179574    4.317115    0.194722   -0.245028    0.057416
    8.900000    4.021834    3.998545    4.146525    0.163747   -0.007693    0.027796
    9.000000    4.066690    3.937820    3.924882    0.053164    0.057899    0.026180
    9.100000    3.740334    3.612916    3.880356    0.001360    0.140439    0.057255
    9.200000    3.928208    3.786118    3.863163   -0.060562   -0.019711   -0.000253
    9.300000    3.750800    3.710808    3.717627    0.058339   -0.018986   -0.006312
    9.400000    3.716301    3.679607    3.826281    0.065995   -0.012347    0.007580
    9.500000    3.487109    3.229076    3.548489   -0.001831   -0.069333   -0.011538
    9.600000    3.522181    3.474445    3.486350    0.134622   -0.152023    0.005924
    9.700000    3.747825    3.548269    3.551893    0.010744   -0.250549    0.161861
    9.800000    3.368969    3.114452    3.542117    0.061298   -0.129153    0.015317
    9.900000    3.273349    3.173391    3.503250    0.065184   -0.174681   -0.013863
   10.000000    3.259751    3.070357    3.314243    0.071541   -0.110967    0.007718
   10.100000    3.383269    3.250847    3.467139    0.014419   -0.010992    0.183343
   10.200000    3.170963    2.913810    3.302574    0.020832    0.008400    0.004257
   10.300000    3.188389    2.985684    3.262011   -0.098501    0.070020    0.056678
   10.400000    3.099190    2.848371    3.134298   -0.009436    0.101514    0.063941
   10.500000    3.046231    2.767425    2.972024   -0.068688    0.020666    0.068435
   10.600000    2.833328    2.716397    2.963422   -0.046477    0.028743    0.086529
   10.700000    2.721200    2.569391    2.757284   -0.005919    0.047728    0.044151
   10.800000    2.601821    2.534422    2.670351   -0.057638    0.053053    0.117777
   10.900000    2.613509    2.502284    2.503798   -0.161250   -0.007343    0.077662
   11.000000    2.538120    2.482414    2.464896   -0.093147   -0.019946    0.141712
   11.100000    2.536423    2.425985    2.362688   -0.119078   -0.103714    0.085291
   11.200000    2.322305    2.309134    2.300840   -0.076743   -0.041943    0.083536
   11.300000    2.244927    2.114664    2.125280   -0.057319   -0.056028    0.042108
   11.400000    2.214175    2.131074    2.079819   -0.079746   -0.030901    0.039201
   11.500000    2.223037    2.164122    2.109221   -0.044208    0.020696    0.054382
   11.600000    2.164762    2.032722    2.121328   -0.067257    0.014852    0.038331
   11.700000    2.108471    1.976830    2.083898   -0.004750   -0.021921    0.043886
   11.800000    2.048092    2.036976    1.931462   -0.035725   -0.015399    0.059289
   11.900000    1.999090    1.923903    1.873810   -0.046171    0.001162    0.027626
   12.000000    1.820057    1.744040    1.786307   -0.030865   -0.012136    0.050048
   12.100000    1.740038    1.754515    1.741439   -0.046130   -0.022490    0.042893
   12.200000    1.666594    1.642487    1.733791   -0.033411   -0.053655    0.018590
   12.300000    1.626124    1.720608    1.762177   -0.050570   -0.047925    0.013046
   12.400000    1.581218    1.714961    1.751860   -0.042652   -0.006295   -0.015066
   12.500000    1.485430    1.507794    1.596590    0.009834   -0.024979    0.026370
   12.600000    1.411076    1.507827    1.670593   -0.001313   -0.060209   -0.016669
   13.000000    1.263821    1.393653    1.427969   -0.028393   -0.067754   -0.033956
   13.500000    1.272061    1.374131    1.333438    0.027407    0.009101   -0.038726
   14.000000    1.137430    1.193585    1.139172    0.024420   -0.016356   -0.000705
   14.500000    0.990198    1.015936    1.067423    0.006987   -0.019612   -0.027453
   15.000000    0.915848    0.950804    0.895539    0.017463    0.000037   -0.020794
   15.500000    0.904973    0.876284    0.833941    0.020078    0.025579    0.005507
   16.000000    0.802023    0.770896    0.755417   -0.004317    0.026352    0.002337
   16.500000    0.790951    0.748683    0.724615    0.009491    0.025791    0.016540
   17.000000    0.742090    0.700515    0.665751    0.019342    0.035701    0.019333
   17.500000    0.682558    0.600092    0.592135    0.000374    0.006730    0.019043
   18.000000    0.618234    0.589960    0.554201    0.023961    0.024106   -0.017922
   18.500000    0.648749    0.593005    0.608897    0.027532   -0.004936   -0.034303
   19.000000    0.782863    0.662255    0.637702    0.018008    0.019390   -0.017124
   19.500000    0.802909    0.716838    0.662277    0.011245    0.037940    0.005739
   20.000000    0.794189    0.766105    0.763576    0.009209   -0.007946    0.023002
   20.500000    0.719690    0.791336    0.766199    0.016089   -0.028145    0.005685
   21.000000    0.806221    0.956177    0.979775    0.007684   -0.020162   -0.004359
   21.500000    0.909051    0.993103    1.010429   -0.011203   -0.049830   -0.015327
   22.000000    0.953646    1.046497    1.055520   -0.030156   -0.020898   -0.014621
   22.500000    0.773905    0.837541    0.862899    0.020677    0.044058    0.042272
   23.000000    0.699834    0.768772    0.810039   -0.021889    0.024671   -0.003536
   23.500000    0.598761    0.581062    0.608102   -0.008058   -0.014447   -0.003656
```

Every transition under 30 eV was moved up by the 0.619 eV that brings the gap to HSE06's, with its dipole kept, and ε₁ was found again. That takes the mean static permittivity from 3.76 to 3.54, with principal values from 3.47 to 3.65.

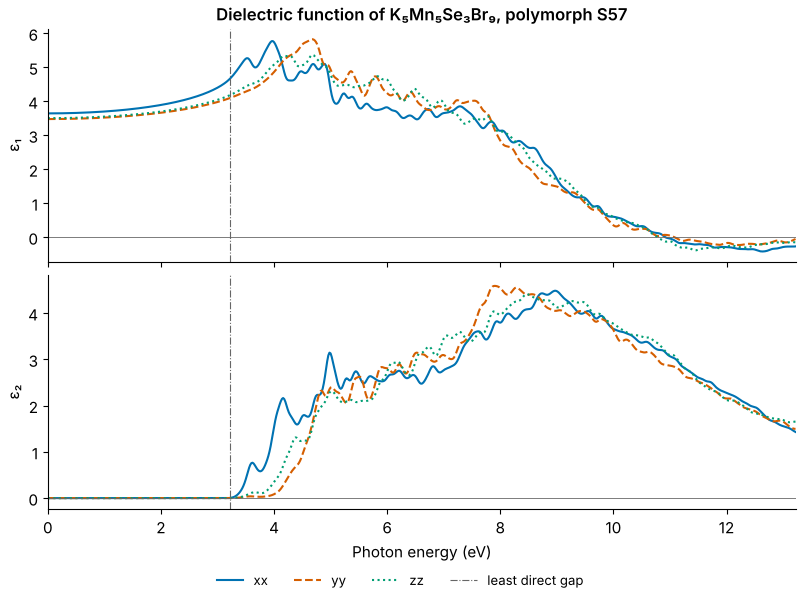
The real (top) and imaginary (bottom) diagonal parts of the dielectric tensor from independent transitions in r²SCAN+rVV10+U, moved up by 0.62 eV to HSE06's gap, smoothed by 0.05 eV.

The table gives the tensor that results, in the axes above, each value as a mean over 0.02 eV. The complex index is n + ik = √ε, the absorption coefficient is α = 4πk/λ, and the reflectance face on is |(√ε − 1)/(√ε + 1)|². In the table n, k and α are those of the mean of the tensor's diagonal, and R is the mean over its three principal polarisations.

| Energy (eV) | ε₁ xx | ε₁ yy | ε₁ zz | ε₁ xy | ε₁ xz | ε₁ yz | ε₂ xx | ε₂ yy | ε₂ zz | ε₂ xy | ε₂ xz | ε₂ yz | n | k | α (1/µm) | R (%) |
| --- | --- | --- | --- | --- | --- | --- | --- | --- | --- | --- | --- | --- | --- | --- | --- | --- |
| 0.0 | 3.64 | 3.48 | 3.50 | -0.03 | -0.01 | 0.00 | 0.00 | 0.00 | 0.00 | 0.00 | 0.00 | 0.00 | 1.882 | 0.000 | 0.00 | 9.4 |
| 0.5 | 3.66 | 3.49 | 3.51 | -0.03 | -0.01 | 0.00 | 0.00 | 0.00 | 0.00 | 0.00 | 0.00 | 0.00 | 1.885 | 0.000 | 0.00 | 9.4 |
| 1.0 | 3.70 | 3.52 | 3.55 | -0.03 | -0.01 | 0.00 | 0.00 | 0.00 | 0.00 | 0.00 | 0.00 | 0.00 | 1.894 | 0.000 | 0.00 | 9.5 |
| 1.5 | 3.77 | 3.58 | 3.61 | -0.03 | -0.01 | 0.00 | 0.00 | 0.00 | 0.00 | 0.00 | 0.00 | 0.00 | 1.911 | 0.000 | 0.00 | 9.8 |
| 2.0 | 3.89 | 3.66 | 3.70 | -0.04 | -0.01 | 0.00 | 0.00 | 0.00 | 0.00 | 0.00 | 0.00 | 0.00 | 1.937 | 0.000 | 0.00 | 10.2 |
| 2.3 | 3.99 | 3.73 | 3.77 | -0.04 | -0.01 | 0.00 | 0.00 | 0.00 | 0.00 | 0.00 | 0.00 | 0.00 | 1.958 | 0.000 | 0.00 | 10.5 |
| 2.4 | 4.03 | 3.76 | 3.80 | -0.04 | -0.01 | 0.00 | 0.00 | 0.00 | 0.00 | 0.00 | 0.00 | 0.00 | 1.966 | 0.000 | 0.00 | 10.6 |
| 2.5 | 4.08 | 3.79 | 3.83 | -0.04 | -0.02 | 0.00 | 0.00 | 0.00 | 0.00 | 0.00 | 0.00 | 0.00 | 1.975 | 0.000 | 0.00 | 10.7 |
| 2.6 | 4.13 | 3.82 | 3.87 | -0.05 | -0.02 | 0.00 | 0.00 | 0.00 | 0.00 | 0.00 | 0.00 | 0.00 | 1.984 | 0.000 | 0.00 | 10.9 |
| 2.7 | 4.18 | 3.85 | 3.90 | -0.05 | -0.02 | 0.00 | 0.00 | 0.00 | 0.00 | 0.00 | 0.00 | 0.00 | 1.995 | 0.000 | 0.00 | 11.0 |
| 2.8 | 4.24 | 3.89 | 3.95 | -0.05 | -0.02 | 0.00 | 0.00 | 0.00 | 0.00 | 0.00 | 0.00 | 0.00 | 2.007 | 0.000 | 0.00 | 11.2 |
| 2.9 | 4.31 | 3.93 | 3.99 | -0.06 | -0.02 | 0.00 | 0.00 | 0.00 | 0.00 | 0.00 | 0.00 | 0.00 | 2.020 | 0.000 | 0.00 | 11.4 |
| 3.0 | 4.40 | 3.98 | 4.04 | -0.06 | -0.03 | 0.00 | 0.00 | 0.00 | 0.00 | 0.00 | 0.00 | 0.00 | 2.034 | 0.000 | 0.00 | 11.6 |
| 3.1 | 4.50 | 4.03 | 4.10 | -0.07 | -0.03 | 0.00 | 0.00 | 0.00 | 0.00 | 0.00 | 0.00 | 0.00 | 2.051 | 0.000 | 0.00 | 11.9 |
| 3.2 | 4.62 | 4.08 | 4.16 | -0.07 | -0.04 | 0.01 | 0.00 | 0.00 | 0.00 | 0.00 | 0.00 | 0.00 | 2.071 | 0.000 | 0.00 | 12.1 |
| 3.3 | 4.81 | 4.15 | 4.24 | -0.09 | -0.06 | 0.01 | 0.02 | 0.00 | 0.00 | -0.01 | -0.01 | 0.00 | 2.097 | 0.002 | 0.07 | 12.5 |
| 3.4 | 5.04 | 4.22 | 4.33 | -0.11 | -0.09 | 0.01 | 0.12 | 0.01 | 0.02 | -0.03 | -0.04 | 0.01 | 2.128 | 0.012 | 0.41 | 13.0 |
| 3.5 | 5.28 | 4.29 | 4.43 | -0.11 | -0.10 | 0.01 | 0.35 | 0.03 | 0.05 | -0.07 | -0.12 | 0.02 | 2.161 | 0.033 | 1.19 | 13.5 |
| 3.6 | 5.12 | 4.34 | 4.50 | -0.04 | 0.03 | -0.03 | 0.92 | 0.04 | 0.12 | -0.10 | -0.26 | 0.03 | 2.159 | 0.083 | 3.04 | 13.6 |
| 3.7 | 5.01 | 4.43 | 4.57 | -0.04 | 0.18 | -0.03 | 0.57 | 0.03 | 0.12 | -0.02 | -0.14 | -0.01 | 2.161 | 0.056 | 2.10 | 13.5 |
| 3.8 | 5.33 | 4.55 | 4.72 | -0.05 | 0.22 | -0.03 | 0.54 | 0.03 | 0.10 | -0.03 | 0.00 | 0.01 | 2.206 | 0.050 | 1.94 | 14.2 |
| 3.9 | 5.60 | 4.68 | 4.92 | -0.04 | 0.17 | -0.04 | 0.87 | 0.04 | 0.18 | -0.01 | 0.09 | 0.01 | 2.253 | 0.081 | 3.20 | 14.9 |
| 4.0 | 5.86 | 4.86 | 5.10 | -0.11 | 0.15 | -0.08 | 1.65 | 0.07 | 0.35 | 0.01 | 0.23 | 0.01 | 2.301 | 0.150 | 6.09 | 15.8 |
| 4.1 | 5.39 | 5.06 | 5.21 | -0.13 | -0.06 | -0.13 | 1.93 | 0.14 | 0.46 | -0.04 | 0.24 | -0.05 | 2.292 | 0.184 | 7.65 | 15.9 |
| 4.2 | 4.51 | 5.26 | 5.37 | -0.07 | -0.19 | -0.11 | 2.26 | 0.37 | 0.96 | -0.13 | 0.16 | -0.21 | 2.261 | 0.265 | 11.28 | 15.9 |
| 4.3 | 4.72 | 5.37 | 5.41 | -0.13 | -0.26 | 0.00 | 1.88 | 0.58 | 1.02 | -0.16 | 0.02 | -0.21 | 2.286 | 0.254 | 11.06 | 16.0 |
| 4.4 | 4.69 | 5.40 | 4.87 | -0.13 | -0.09 | 0.25 | 1.63 | 0.75 | 1.52 | -0.04 | -0.11 | -0.36 | 2.252 | 0.289 | 12.87 | 15.6 |
| 4.5 | 4.94 | 5.73 | 5.15 | -0.17 | -0.12 | 0.26 | 2.31 | 0.95 | 1.60 | -0.17 | 0.02 | 0.10 | 2.322 | 0.349 | 15.90 | 16.9 |
| 4.6 | 4.76 | 5.73 | 5.07 | -0.07 | 0.22 | 0.08 | 1.70 | 1.22 | 1.21 | -0.25 | -0.25 | 0.10 | 2.298 | 0.299 | 13.95 | 16.2 |
| 4.7 | 5.29 | 5.82 | 5.49 | 0.03 | 0.10 | 0.11 | 2.22 | 1.79 | 1.91 | -0.08 | 0.00 | 0.18 | 2.388 | 0.414 | 19.70 | 18.0 |
| 4.8 | 4.69 | 5.55 | 5.11 | -0.07 | 0.20 | 0.10 | 1.99 | 2.35 | 1.90 | -0.15 | -0.14 | 0.09 | 2.307 | 0.451 | 21.94 | 17.1 |
| 4.9 | 5.24 | 5.04 | 5.22 | 0.02 | 0.12 | 0.03 | 2.30 | 1.83 | 1.77 | -0.42 | -0.01 | 0.05 | 2.313 | 0.425 | 21.13 | 17.1 |
| 5.0 | 3.64 | 4.89 | 4.82 | 0.40 | -0.12 | -0.08 | 3.67 | 2.86 | 2.35 | -0.35 | -0.19 | 0.06 | 2.213 | 0.669 | 33.89 | 18.2 |
| 5.1 | 3.71 | 4.63 | 4.29 | 0.14 | 0.07 | -0.08 | 2.49 | 2.24 | 2.12 | -0.06 | 0.05 | -0.17 | 2.121 | 0.538 | 27.81 | 15.5 |
| 5.2 | 4.16 | 4.50 | 4.36 | 0.19 | -0.04 | 0.04 | 1.96 | 1.95 | 1.93 | 0.04 | 0.19 | -0.08 | 2.133 | 0.456 | 24.05 | 14.9 |
| 5.3 | 3.79 | 4.73 | 4.52 | 0.10 | -0.06 | 0.22 | 2.63 | 1.93 | 2.04 | -0.04 | 0.23 | -0.17 | 2.147 | 0.512 | 27.49 | 15.7 |
| 5.4 | 4.48 | 5.05 | 4.37 | 0.06 | -0.21 | 0.33 | 2.84 | 2.68 | 2.02 | 0.02 | 0.02 | 0.03 | 2.225 | 0.565 | 30.93 | 17.0 |
| 5.5 | 3.70 | 4.62 | 4.48 | 0.06 | 0.08 | 0.07 | 2.57 | 2.50 | 2.00 | -0.11 | -0.05 | 0.14 | 2.137 | 0.552 | 30.75 | 15.8 |
| 5.6 | 3.94 | 3.97 | 4.44 | 0.19 | -0.14 | 0.11 | 2.31 | 2.21 | 2.04 | -0.18 | 0.19 | 0.07 | 2.095 | 0.522 | 29.64 | 15.0 |
| 5.7 | 3.73 | 4.51 | 4.46 | 0.22 | -0.24 | 0.06 | 2.69 | 2.08 | 2.08 | 0.07 | -0.03 | 0.11 | 2.127 | 0.537 | 31.00 | 15.6 |
| 5.8 | 3.69 | 4.79 | 4.75 | 0.17 | -0.17 | -0.03 | 2.48 | 2.44 | 2.01 | 0.05 | -0.21 | 0.11 | 2.167 | 0.533 | 31.35 | 16.0 |
| 5.9 | 3.74 | 4.28 | 4.49 | 0.12 | 0.02 | 0.09 | 2.56 | 3.06 | 2.58 | 0.35 | -0.15 | -0.01 | 2.140 | 0.639 | 38.20 | 16.6 |
| 6.0 | 3.98 | 4.15 | 4.72 | 0.06 | -0.01 | -0.10 | 2.48 | 2.78 | 2.59 | 0.25 | -0.05 | 0.11 | 2.157 | 0.606 | 36.85 | 16.5 |
| 6.1 | 3.76 | 4.10 | 4.21 | -0.25 | -0.04 | -0.02 | 2.68 | 2.75 | 2.98 | 0.01 | 0.09 | -0.08 | 2.113 | 0.664 | 41.07 | 16.6 |
| 6.2 | 3.69 | 4.33 | 4.19 | -0.16 | -0.11 | 0.03 | 2.69 | 2.97 | 2.94 | -0.13 | -0.24 | 0.05 | 2.127 | 0.674 | 42.35 | 16.8 |
| 6.3 | 3.49 | 4.07 | 4.07 | -0.13 | 0.08 | -0.03 | 2.68 | 2.73 | 2.87 | -0.10 | -0.07 | 0.21 | 2.078 | 0.664 | 42.38 | 16.2 |
| 6.4 | 3.66 | 4.42 | 4.15 | 0.04 | 0.02 | -0.02 | 2.51 | 2.62 | 2.57 | 0.00 | -0.13 | 0.15 | 2.108 | 0.609 | 39.47 | 15.9 |
| 6.5 | 3.42 | 4.06 | 4.47 | -0.36 | -0.01 | -0.17 | 2.78 | 3.34 | 2.99 | 0.15 | -0.08 | 0.11 | 2.121 | 0.716 | 47.14 | 17.3 |
| 6.6 | 3.59 | 3.92 | 4.11 | 0.05 | -0.10 | 0.31 | 2.37 | 2.89 | 2.98 | -0.19 | -0.20 | 0.06 | 2.076 | 0.661 | 44.21 | 16.1 |
| 6.7 | 3.73 | 3.71 | 4.10 | 0.03 | 0.01 | 0.06 | 2.68 | 3.05 | 3.25 | -0.13 | -0.34 | 0.09 | 2.088 | 0.717 | 48.67 | 16.9 |
| 6.8 | 3.64 | 3.68 | 3.64 | -0.01 | 0.10 | 0.12 | 3.03 | 2.90 | 3.18 | -0.13 | -0.23 | 0.11 | 2.049 | 0.741 | 51.09 | 16.8 |
| 6.9 | 3.51 | 3.86 | 4.06 | 0.09 | 0.16 | -0.06 | 2.70 | 2.98 | 3.10 | -0.03 | -0.13 | 0.22 | 2.075 | 0.705 | 49.30 | 16.6 |
| 7.0 | 3.62 | 3.72 | 4.03 | 0.05 | 0.26 | 0.00 | 2.83 | 3.14 | 3.52 | -0.10 | -0.10 | -0.01 | 2.089 | 0.757 | 53.74 | 17.4 |
| 7.1 | 3.68 | 3.85 | 3.61 | 0.06 | 0.21 | 0.15 | 2.78 | 2.97 | 3.35 | 0.04 | -0.01 | 0.12 | 2.063 | 0.735 | 52.91 | 16.8 |
| 7.2 | 3.67 | 3.97 | 3.59 | 0.01 | 0.11 | 0.03 | 2.85 | 2.88 | 3.39 | 0.09 | 0.19 | 0.25 | 2.070 | 0.734 | 53.55 | 16.9 |
| 7.3 | 3.87 | 3.88 | 3.46 | -0.07 | 0.04 | -0.37 | 3.16 | 3.44 | 3.58 | 0.10 | 0.20 | 0.22 | 2.096 | 0.810 | 59.94 | 18.2 |
| 7.4 | 3.74 | 4.04 | 3.34 | -0.04 | 0.04 | -0.16 | 3.33 | 3.53 | 3.42 | -0.03 | 0.06 | 0.02 | 2.092 | 0.818 | 61.39 | 18.2 |
| 7.5 | 3.66 | 4.04 | 3.42 | -0.05 | -0.04 | -0.08 | 3.39 | 3.64 | 3.34 | -0.02 | 0.07 | -0.03 | 2.095 | 0.825 | 62.74 | 18.3 |
| 7.6 | 3.46 | 4.06 | 3.56 | 0.07 | -0.11 | -0.06 | 3.48 | 3.98 | 3.58 | -0.10 | -0.02 | 0.04 | 2.110 | 0.872 | 67.19 | 19.1 |
| 7.7 | 3.05 | 3.57 | 3.30 | -0.04 | 0.01 | -0.12 | 3.47 | 4.33 | 3.66 | 0.02 | -0.04 | 0.27 | 2.044 | 0.934 | 72.93 | 19.3 |
| 7.8 | 3.47 | 3.60 | 3.59 | 0.00 | -0.01 | -0.13 | 3.49 | 4.57 | 4.00 | -0.15 | 0.07 | 0.09 | 2.112 | 0.952 | 75.29 | 20.2 |
| 7.9 | 3.47 | 3.08 | 3.18 | -0.11 | -0.07 | -0.33 | 3.91 | 4.52 | 4.07 | -0.15 | -0.08 | 0.05 | 2.064 | 1.009 | 80.81 | 20.7 |
| 8.0 | 3.20 | 2.87 | 3.15 | 0.21 | 0.02 | -0.14 | 3.67 | 4.58 | 3.92 | -0.05 | -0.02 | -0.20 | 2.021 | 1.004 | 81.40 | 20.2 |
| 8.1 | 3.03 | 2.62 | 3.03 | 0.11 | 0.03 | 0.02 | 4.05 | 4.36 | 4.15 | 0.02 | -0.07 | -0.10 | 1.998 | 1.048 | 86.05 | 20.8 |
| 8.2 | 2.71 | 2.67 | 2.94 | 0.04 | 0.07 | 0.05 | 4.06 | 4.44 | 4.29 | 0.02 | -0.07 | -0.11 | 1.982 | 1.075 | 89.37 | 21.1 |
| 8.3 | 2.84 | 2.25 | 2.64 | 0.00 | 0.11 | -0.01 | 3.81 | 4.56 | 4.21 | -0.01 | 0.00 | 0.08 | 1.937 | 1.083 | 91.08 | 21.0 |
| 8.4 | 2.76 | 2.19 | 2.70 | 0.00 | -0.05 | -0.11 | 4.09 | 4.38 | 4.34 | -0.10 | -0.01 | 0.03 | 1.940 | 1.101 | 93.70 | 21.3 |
| 8.5 | 2.65 | 2.14 | 2.32 | 0.20 | 0.00 | 0.01 | 4.16 | 4.39 | 4.48 | -0.10 | -0.01 | 0.09 | 1.913 | 1.136 | 97.86 | 21.8 |
| 8.6 | 2.75 | 1.91 | 2.19 | 0.07 | -0.04 | -0.14 | 4.22 | 4.44 | 4.47 | 0.01 | -0.03 | 0.05 | 1.900 | 1.151 | 100.33 | 22.0 |
| 8.7 | 2.42 | 1.68 | 2.11 | 0.00 | 0.09 | -0.07 | 4.44 | 4.37 | 4.29 | 0.01 | -0.07 | -0.09 | 1.858 | 1.175 | 103.63 | 22.2 |
| 8.8 | 2.14 | 1.61 | 1.92 | 0.01 | -0.03 | 0.00 | 4.35 | 4.11 | 4.19 | -0.05 | -0.03 | 0.08 | 1.804 | 1.169 | 104.23 | 21.8 |
| 8.9 | 2.00 | 1.48 | 1.66 | 0.17 | 0.03 | -0.07 | 4.44 | 4.11 | 4.36 | -0.05 | -0.02 | -0.08 | 1.781 | 1.208 | 109.00 | 22.6 |
| 9.0 | 1.69 | 1.48 | 1.73 | 0.07 | 0.06 | -0.03 | 4.52 | 4.09 | 4.17 | -0.03 | 0.02 | -0.01 | 1.760 | 1.210 | 110.37 | 22.5 |
| 9.1 | 1.41 | 1.22 | 1.72 | 0.13 | 0.02 | -0.05 | 4.31 | 3.92 | 4.09 | 0.00 | -0.04 | 0.02 | 1.703 | 1.206 | 111.19 | 22.3 |
| 9.2 | 1.35 | 1.27 | 1.66 | 0.07 | 0.14 | -0.17 | 4.21 | 3.86 | 4.16 | 0.01 | -0.08 | -0.02 | 1.695 | 1.203 | 112.20 | 22.2 |
| 9.3 | 1.20 | 1.37 | 1.40 | 0.15 | 0.11 | -0.10 | 4.14 | 4.05 | 4.36 | 0.16 | -0.02 | -0.09 | 1.689 | 1.238 | 116.67 | 22.9 |
| 9.4 | 1.18 | 1.21 | 1.29 | 0.05 | 0.11 | 0.04 | 3.99 | 4.09 | 4.21 | 0.16 | 0.05 | -0.22 | 1.659 | 1.235 | 117.68 | 22.8 |
| 9.5 | 1.19 | 0.95 | 1.00 | -0.05 | 0.06 | 0.23 | 4.04 | 4.12 | 4.27 | 0.15 | 0.02 | -0.10 | 1.630 | 1.270 | 122.31 | 23.6 |
| 9.6 | 0.97 | 0.84 | 0.84 | -0.07 | 0.09 | 0.08 | 3.95 | 3.93 | 3.94 | 0.05 | 0.00 | 0.15 | 1.568 | 1.256 | 122.23 | 23.3 |
| 9.7 | 0.93 | 0.79 | 0.91 | -0.09 | 0.07 | 0.02 | 3.72 | 3.66 | 3.87 | 0.05 | 0.08 | 0.14 | 1.538 | 1.219 | 119.87 | 22.4 |
| 9.8 | 0.75 | 0.64 | 0.70 | -0.03 | 0.03 | -0.20 | 4.01 | 3.84 | 3.90 | -0.04 | 0.02 | 0.00 | 1.529 | 1.281 | 127.23 | 23.9 |
| 9.9 | 0.65 | 0.51 | 0.70 | 0.07 | 0.05 | -0.09 | 3.78 | 3.84 | 3.78 | 0.02 | 0.03 | 0.00 | 1.495 | 1.271 | 127.57 | 23.8 |
| 10.0 | 0.65 | 0.36 | 0.60 | -0.01 | 0.06 | -0.11 | 3.62 | 3.66 | 3.71 | 0.03 | 0.04 | -0.05 | 1.455 | 1.258 | 127.51 | 23.6 |
| 10.1 | 0.53 | 0.30 | 0.47 | -0.03 | 0.02 | -0.11 | 3.60 | 3.35 | 3.68 | 0.00 | 0.01 | -0.11 | 1.414 | 1.252 | 128.19 | 23.6 |
| 10.2 | 0.49 | 0.45 | 0.41 | 0.06 | 0.01 | -0.06 | 3.54 | 3.42 | 3.57 | 0.06 | 0.00 | -0.15 | 1.412 | 1.243 | 128.48 | 23.3 |
| 10.3 | 0.46 | 0.30 | 0.40 | -0.05 | 0.08 | -0.02 | 3.50 | 3.34 | 3.52 | 0.08 | 0.01 | -0.14 | 1.389 | 1.243 | 129.79 | 23.4 |
| 10.4 | 0.32 | 0.18 | 0.33 | -0.01 | 0.07 | -0.02 | 3.57 | 3.30 | 3.61 | 0.05 | -0.01 | -0.14 | 1.375 | 1.270 | 133.84 | 24.2 |
| 10.5 | 0.30 | 0.21 | 0.26 | -0.02 | 0.03 | 0.00 | 3.33 | 3.18 | 3.52 | 0.06 | 0.04 | -0.13 | 1.344 | 1.244 | 132.42 | 23.7 |
| 10.6 | 0.16 | 0.25 | 0.20 | -0.08 | 0.02 | 0.10 | 3.34 | 3.20 | 3.42 | 0.10 | 0.04 | -0.17 | 1.328 | 1.249 | 134.23 | 23.9 |
| 10.7 | 0.22 | 0.20 | 0.13 | -0.06 | 0.17 | 0.13 | 3.19 | 3.04 | 3.35 | 0.02 | 0.09 | -0.08 | 1.301 | 1.227 | 133.09 | 23.5 |
| 10.8 | 0.11 | 0.00 | -0.06 | -0.11 | -0.01 | 0.12 | 3.30 | 3.08 | 3.47 | -0.01 | 0.04 | -0.05 | 1.285 | 1.278 | 139.94 | 25.0 |
| 10.9 | -0.06 | 0.10 | -0.15 | -0.15 | 0.04 | 0.09 | 3.18 | 2.87 | 3.21 | -0.03 | 0.04 | 0.03 | 1.235 | 1.249 | 138.01 | 24.7 |
| 11.0 | 0.01 | 0.06 | -0.01 | -0.04 | 0.04 | 0.00 | 3.15 | 2.90 | 3.10 | -0.01 | 0.07 | 0.09 | 1.240 | 1.231 | 137.24 | 24.1 |
| 11.1 | -0.07 | -0.03 | -0.28 | -0.05 | 0.03 | -0.01 | 2.98 | 2.78 | 2.98 | -0.06 | 0.05 | 0.03 | 1.181 | 1.234 | 138.88 | 24.8 |
| 11.2 | -0.17 | -0.13 | -0.29 | -0.07 | 0.10 | 0.02 | 2.79 | 2.69 | 2.93 | -0.01 | 0.04 | 0.01 | 1.144 | 1.226 | 139.15 | 25.0 |
| 11.3 | -0.22 | -0.07 | -0.27 | -0.06 | 0.03 | -0.04 | 2.77 | 2.58 | 2.77 | 0.00 | 0.06 | 0.04 | 1.124 | 1.204 | 137.86 | 24.6 |
| 11.4 | -0.27 | -0.13 | -0.42 | -0.09 | 0.10 | -0.05 | 2.66 | 2.54 | 2.66 | -0.05 | 0.07 | 0.04 | 1.087 | 1.206 | 139.37 | 25.2 |
| 11.5 | -0.17 | -0.13 | -0.34 | -0.08 | 0.01 | -0.07 | 2.50 | 2.47 | 2.46 | -0.13 | 0.09 | 0.01 | 1.067 | 1.162 | 135.45 | 24.2 |
| 11.6 | -0.25 | -0.14 | -0.35 | -0.03 | 0.02 | -0.07 | 2.52 | 2.46 | 2.44 | -0.10 | 0.12 | -0.02 | 1.058 | 1.169 | 137.48 | 24.5 |
| 11.7 | -0.20 | -0.15 | -0.27 | 0.00 | -0.07 | -0.05 | 2.52 | 2.41 | 2.32 | -0.15 | 0.10 | -0.07 | 1.054 | 1.147 | 136.05 | 23.9 |
| 11.8 | -0.32 | -0.18 | -0.28 | 0.05 | -0.05 | 0.02 | 2.42 | 2.32 | 2.26 | -0.08 | 0.09 | -0.09 | 1.022 | 1.141 | 136.48 | 24.2 |
| 11.9 | -0.31 | -0.26 | -0.39 | 0.07 | -0.03 | -0.02 | 2.26 | 2.12 | 2.13 | -0.07 | 0.03 | -0.04 | 0.968 | 1.121 | 135.24 | 24.5 |
| 12.0 | -0.31 | -0.18 | -0.29 | 0.05 | -0.03 | 0.04 | 2.26 | 2.12 | 2.09 | -0.07 | 0.04 | -0.02 | 0.979 | 1.102 | 134.09 | 23.7 |
| 12.1 | -0.31 | -0.23 | -0.23 | 0.06 | -0.05 | 0.04 | 2.22 | 2.21 | 2.12 | -0.05 | 0.05 | 0.02 | 0.985 | 1.109 | 136.02 | 23.8 |
| 12.2 | -0.34 | -0.24 | -0.27 | 0.03 | -0.01 | -0.03 | 2.13 | 2.00 | 2.02 | -0.03 | 0.00 | 0.05 | 0.946 | 1.085 | 134.17 | 23.8 |
| 12.3 | -0.31 | -0.20 | -0.24 | 0.08 | -0.02 | -0.03 | 2.01 | 1.90 | 1.91 | -0.05 | 0.04 | -0.02 | 0.924 | 1.049 | 130.82 | 23.0 |
| 12.4 | -0.33 | -0.15 | -0.27 | 0.00 | 0.00 | -0.01 | 1.97 | 1.92 | 1.80 | 0.00 | 0.04 | -0.02 | 0.913 | 1.040 | 130.75 | 23.0 |
| 12.5 | -0.33 | -0.17 | -0.20 | 0.03 | -0.05 | -0.01 | 2.01 | 1.91 | 1.85 | -0.04 | 0.07 | -0.05 | 0.923 | 1.043 | 132.11 | 22.8 |
| 12.6 | -0.44 | -0.22 | -0.20 | 0.03 | -0.05 | 0.01 | 1.92 | 1.78 | 1.81 | -0.02 | 0.06 | -0.04 | 0.887 | 1.035 | 132.18 | 23.4 |
| 12.7 | -0.41 | -0.17 | -0.21 | 0.03 | -0.05 | -0.01 | 1.79 | 1.73 | 1.79 | -0.04 | 0.04 | -0.03 | 0.873 | 1.012 | 130.32 | 23.0 |
| 12.8 | -0.32 | -0.14 | -0.17 | 0.03 | -0.05 | -0.05 | 1.65 | 1.65 | 1.74 | -0.03 | 0.02 | -0.04 | 0.861 | 0.976 | 126.59 | 22.0 |
| 12.9 | -0.33 | -0.06 | -0.13 | 0.05 | -0.07 | 0.00 | 1.62 | 1.67 | 1.74 | -0.03 | 0.00 | -0.06 | 0.870 | 0.963 | 125.95 | 21.4 |
| 13.0 | -0.27 | -0.13 | -0.15 | 0.06 | -0.08 | 0.02 | 1.57 | 1.67 | 1.71 | -0.03 | 0.02 | -0.04 | 0.861 | 0.960 | 126.53 | 21.5 |
| 13.1 | -0.27 | -0.14 | -0.14 | 0.06 | -0.05 | -0.03 | 1.53 | 1.54 | 1.63 | 0.01 | 0.02 | 0.00 | 0.835 | 0.938 | 124.55 | 21.4 |
| 13.2 | -0.27 | -0.04 | -0.14 | 0.03 | -0.09 | -0.02 | 1.43 | 1.47 | 1.64 | 0.01 | 0.01 | -0.06 | 0.828 | 0.914 | 122.32 | 20.8 |
| 13.5 | -0.10 | -0.02 | -0.14 | 0.04 | -0.06 | 0.01 | 1.34 | 1.42 | 1.48 | -0.02 | -0.07 | -0.08 | 0.815 | 0.867 | 118.67 | 19.5 |
| 14.0 | 0.01 | 0.01 | -0.06 | 0.10 | -0.01 | 0.05 | 1.25 | 1.39 | 1.28 | 0.00 | -0.02 | 0.01 | 0.805 | 0.812 | 115.28 | 17.9 |
| 14.5 | 0.05 | 0.02 | -0.03 | 0.02 | -0.03 | 0.03 | 1.12 | 1.23 | 1.12 | 0.04 | 0.00 | -0.02 | 0.765 | 0.757 | 111.18 | 17.0 |
| 15.0 | 0.07 | 0.03 | 0.00 | 0.01 | -0.04 | 0.04 | 0.98 | 1.06 | 1.04 | 0.02 | -0.02 | 0.00 | 0.728 | 0.705 | 107.19 | 16.4 |
| 15.5 | 0.17 | 0.12 | 0.04 | 0.01 | 0.00 | 0.03 | 0.95 | 0.95 | 0.92 | 0.04 | -0.01 | 0.03 | 0.727 | 0.647 | 101.65 | 14.6 |
| 16.0 | 0.27 | 0.18 | 0.13 | 0.01 | 0.02 | 0.03 | 0.86 | 0.87 | 0.84 | 0.00 | -0.02 | 0.02 | 0.733 | 0.587 | 95.17 | 12.5 |
| 16.5 | 0.30 | 0.21 | 0.21 | -0.01 | 0.01 | 0.02 | 0.80 | 0.79 | 0.75 | 0.00 | -0.01 | 0.03 | 0.726 | 0.535 | 89.41 | 11.1 |
| 17.0 | 0.36 | 0.32 | 0.30 | 0.00 | 0.02 | 0.00 | 0.80 | 0.73 | 0.72 | 0.00 | 0.02 | 0.04 | 0.759 | 0.496 | 85.48 | 9.1 |
| 17.5 | 0.32 | 0.30 | 0.29 | 0.01 | -0.01 | 0.00 | 0.76 | 0.71 | 0.68 | 0.00 | 0.02 | 0.03 | 0.736 | 0.485 | 86.07 | 9.4 |
| 18.0 | 0.40 | 0.39 | 0.38 | 0.00 | -0.02 | -0.02 | 0.69 | 0.63 | 0.61 | 0.00 | 0.01 | 0.01 | 0.755 | 0.424 | 77.41 | 7.4 |
| 18.5 | 0.46 | 0.48 | 0.48 | 0.03 | -0.03 | -0.01 | 0.61 | 0.58 | 0.57 | 0.01 | -0.01 | 0.01 | 0.784 | 0.373 | 69.88 | 5.6 |
| 19.0 | 0.63 | 0.62 | 0.59 | 0.00 | -0.02 | -0.02 | 0.62 | 0.58 | 0.58 | 0.02 | -0.03 | 0.01 | 0.856 | 0.346 | 66.54 | 3.9 |
| 19.5 | 0.65 | 0.66 | 0.65 | 0.00 | 0.01 | 0.01 | 0.75 | 0.64 | 0.63 | 0.02 | -0.01 | 0.00 | 0.892 | 0.377 | 74.44 | 4.1 |
| 20.0 | 0.65 | 0.73 | 0.68 | -0.01 | 0.01 | -0.01 | 0.77 | 0.69 | 0.66 | 0.03 | 0.00 | 0.03 | 0.915 | 0.385 | 78.05 | 4.1 |
| 20.5 | 0.52 | 0.70 | 0.70 | 0.00 | 0.01 | -0.05 | 0.85 | 0.77 | 0.80 | 0.01 | 0.00 | -0.01 | 0.913 | 0.442 | 91.91 | 5.4 |
| 21.0 | 0.55 | 0.70 | 0.73 | 0.01 | -0.02 | -0.05 | 0.68 | 0.81 | 0.78 | 0.02 | 0.00 | -0.02 | 0.912 | 0.414 | 88.21 | 4.8 |
| 21.5 | 0.58 | 0.69 | 0.70 | -0.02 | 0.02 | 0.00 | 0.83 | 0.92 | 0.90 | 0.02 | -0.01 | -0.04 | 0.936 | 0.471 | 102.58 | 5.7 |
| 22.0 | 0.54 | 0.51 | 0.60 | 0.01 | 0.00 | 0.03 | 0.89 | 1.05 | 1.04 | 0.03 | -0.02 | -0.06 | 0.918 | 0.540 | 120.49 | 7.5 |
| 22.5 | 0.42 | 0.36 | 0.37 | -0.01 | 0.04 | 0.04 | 0.91 | 1.07 | 1.05 | 0.00 | -0.03 | -0.02 | 0.856 | 0.590 | 134.51 | 9.7 |
| 23.0 | 0.32 | 0.24 | 0.27 | 0.00 | 0.03 | 0.08 | 0.90 | 0.97 | 1.00 | 0.01 | 0.03 | 0.00 | 0.797 | 0.601 | 140.07 | 11.3 |
| 23.5 | 0.21 | 0.15 | 0.19 | -0.02 | -0.01 | 0.02 | 0.81 | 0.78 | 0.88 | -0.01 | 0.02 | 0.06 | 0.716 | 0.572 | 136.27 | 12.5 |
| 24.0 | 0.22 | 0.08 | 0.08 | 0.02 | -0.03 | -0.02 | 0.61 | 0.62 | 0.65 | -0.01 | 0.02 | 0.01 | 0.620 | 0.506 | 123.18 | 14.0 |

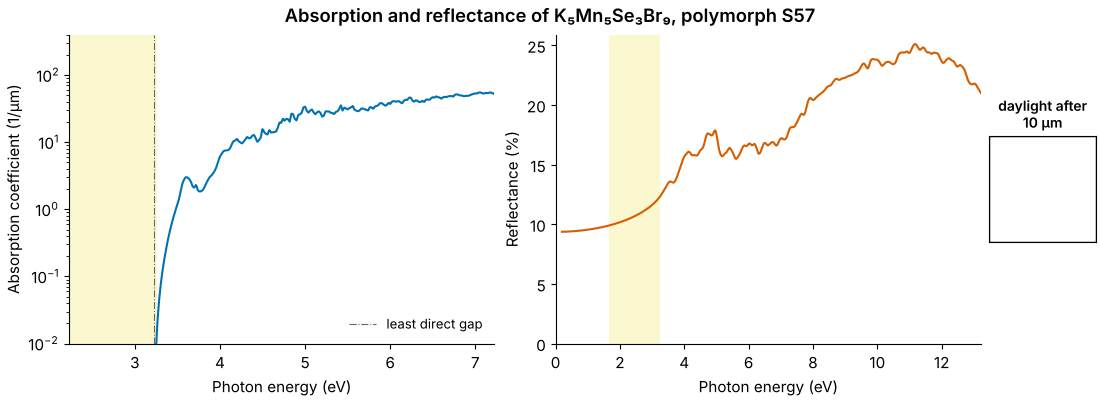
The absorption coefficient of the mean permittivity (left), and the reflectance face on as a mean over polarisations, smoothed by 0.05 eV (middle), moved up by 0.62 eV to HSE06's gap. Yellow marks the visible range. The square is the colour of daylight after 10 µm of the crystal, with no loss to reflection.

Daylight that has passed 10 µm of the crystal has the CIELAB coordinates L* 100, a* 0, b* 0, which is colourless. With no shift it has L* 100, a* -22, b* 53, which is yellow-green. Daylight and the eye are the CIE's standards, D65 and the observer of 1931. Excitons, which are left out, absorb below the gap, and so could colour it.

These are the most prominent peaks of the mean ε₂ between bands below 13 eV, after smoothing by 0.1 eV. The shares are those of the transitions within 0.25 eV of each, by the shells on which they start and end.

| Energy (eV) | ε₂ | Largest shares |
| --- | --- | --- |
| 8.66 | 4.31 | Br p → Mn d 11%, Br p → K d 11% and Br p → K s 8% |

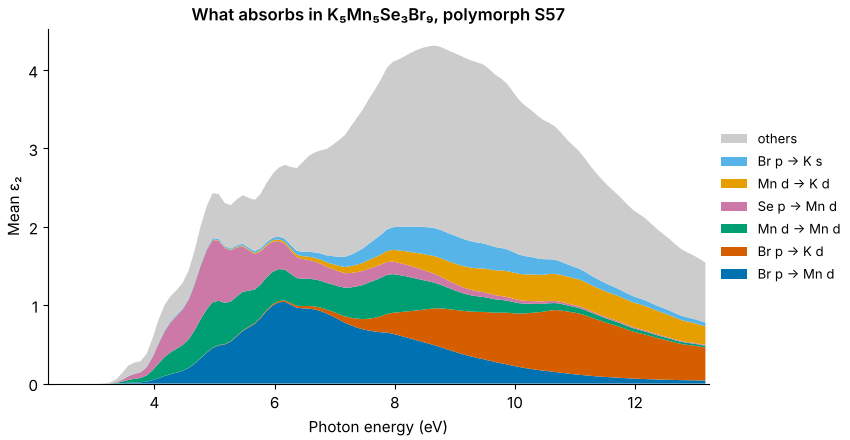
The mean ε₂, moved up by 0.62 eV to HSE06's gap, smoothed by 0.1 eV and split by the shells on which its transitions start and end. The shares are those at the coarser mesh's points, by the states' weights in the atoms' spheres.

#### Energy loss and films

A fast electron loses energy in proportion to −Im(1/ε), which peaks at a plasmon, where ε₁ passes through zero. A peak at which ε₁ stays far from zero comes from transitions between bands, and the main plasmon can lie above the range shown. Local fields, which are left out, move such peaks, and transitions above 30 eV count here only by their static part. The curve is highest near the end of its range, and isn't reliable there, since local fields can damp such a rise strongly and the calculated bands are running out.

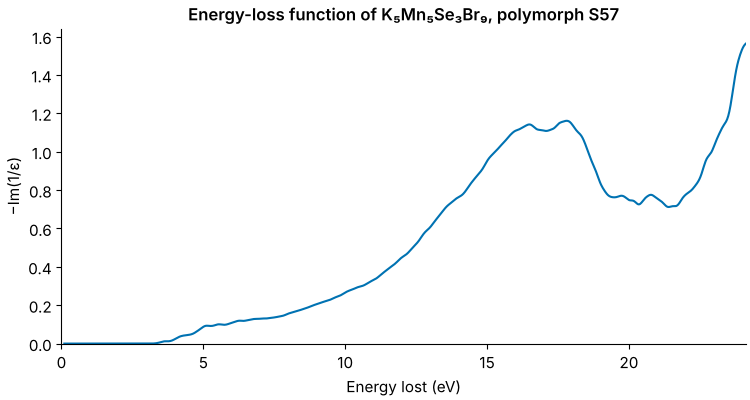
The loss function of the mean permittivity, as fast electrons would see it at small angles, moved up by 0.62 eV to HSE06's gap, smoothed by 0.1 eV.

| Peak (eV) | −Im(1/ε) | ε₁ there | ε₂ there |
| --- | --- | --- | --- |
| 17.80 | 1.16 | 0.35 | 0.67 |

A free-standing film of thickness d passes the share |(1 − r²) e^(iδ) / (1 − r² e^(2iδ))|² of the light, with r = (√ε − 1)/(√ε + 1) and δ = 2π √ε d/λ. The table gives it in %, for the mean permittivity.

| Wavelength (nm) | 50 nm | 200 nm | 1000 nm |
| --- | --- | --- | --- |
| 193 | 8.9 | 0.0 | 0.0 |
| 248 | 14.5 | 0.1 | 0.0 |
| 355 | 58.6 | 49.5 | 25.8 |
| 405 | 62.3 | 99.8 | 95.0 |
| 486 | 66.7 | 68.6 | 90.3 |
| 589 | 72.6 | 73.3 | 68.4 |
| 656 | 75.9 | 87.8 | 94.1 |
| 1064 | 88.3 | 77.6 | 69.0 |
| 1550 | 93.9 | 68.4 | 69.2 |
| 2500 | 97.5 | 76.8 | 68.6 |

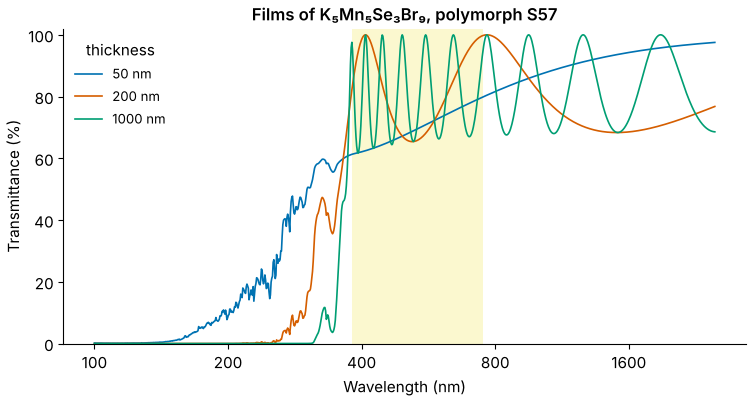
The transmittance of free-standing films of fine grains, with their interference fringes, moved up by 0.62 eV to HSE06's gap. Yellow marks the visible range.

#### Refractive index

Under the gap the principal indices are the roots of the tensor's eigenvalues, and the birefringence is the greatest less the least. The lattice's part, which lowers the index in the infrared, is left out.

| Wavelength (nm) | Least | Middle | Greatest | Mean | Birefringence |
| --- | --- | --- | --- | --- | --- |
| 405 | 2.000 | 2.018 | 2.113 | 2.044 | 0.114 |
| 486 | 1.949 | 1.962 | 2.027 | 1.979 | 0.078 |
| 589 | 1.918 | 1.929 | 1.982 | 1.943 | 0.065 |
| 656 | 1.906 | 1.917 | 1.967 | 1.930 | 0.060 |
| 1064 | 1.878 | 1.888 | 1.930 | 1.899 | 0.052 |
| 1550 | 1.870 | 1.879 | 1.919 | 1.889 | 0.049 |
| 2500 | 1.866 | 1.874 | 1.914 | 1.885 | 0.048 |
| 5000 | 1.864 | 1.872 | 1.911 | 1.882 | 0.047 |

The Abbe number is (n₅₈₉ − 1)/(n₄₈₆ − n₆₅₆) = 0.9431/0.04946 = 19. Infrared phonons and excitons, which are missing, would both lower it.

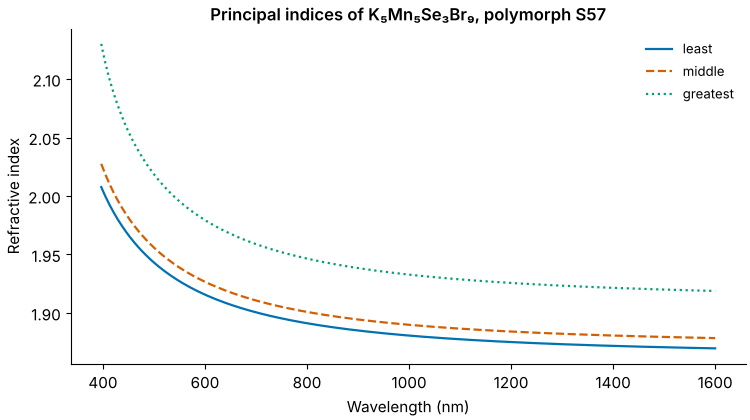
The three principal refractive indices where the crystal doesn't absorb by direct transitions, moved up by 0.62 eV to HSE06's gap. The lattice's part is left out.

Up to 2.42 eV the mean permittivity fits Sellmeier's form n² = 2.1485 + 1.3922 λ²/(λ² − 0.05027), with λ in µm, and misses by 1.3e-04 as a root mean square. From it come the group index, n − λ dn/dλ, and the dispersion of the group velocity, λ³/(2πc²) d²n/dλ². The lattice's part, which turns the dispersion negative in the infrared, is left out.

| Wavelength (nm) | Index | Group index | Dispersion (fs²/mm) |
| --- | --- | --- | --- |
| 589 | 1.943 | 2.085 | 534 |
| 656 | 1.930 | 2.038 | 436 |
| 1064 | 1.899 | 1.934 | 213 |
| 1550 | 1.890 | 1.906 | 136 |
| 2500 | 1.885 | 1.891 | 81 |

#### As a solar absorber

A film of thickness d with a mirror behind it absorbs the share 1 − exp(−2αd) of each energy in the standard spectrum AM1.5G (ASTM G173, 1000 W/m²), which gives its short-circuit current J. Its dark current is taken as the emission of a perfect absorber with its gap of 3.1493 eV, without spin–orbit coupling, at 300 K: J₀ = 2πq (kT)³ (x² + 2x + 2) exp(−x)/(h³c²) = 5.13e-47 mA/cm², with q the electron's charge and x the gap over kT. So a weak edge lowers the current, and isn't allowed to raise the open-circuit voltage, V = kT ln(J/J₀ + 1)/q. The efficiency is the greatest power on the diode's curve, J × V × the fill factor, over the sunlight's. All the sunlight above the gap would give 1.2 mA/cm² and 3.1%, which is Shockley and Queisser's limit. Defects, reflection and transport are left out.

| Thickness (nm) | J (mA/cm²) | Share of the light above the gap (%) | V (V) | Fill factor | Efficiency (%) |
| --- | --- | --- | --- | --- | --- |
| 50 | 0.11 | 9 | 2.698 | 0.946 | 0.3 |
| 100 | 0.20 | 16 | 2.714 | 0.947 | 0.5 |
| 200 | 0.33 | 27 | 2.726 | 0.947 | 0.8 |
| 500 | 0.52 | 43 | 2.738 | 0.947 | 1.3 |
| 1000 | 0.63 | 53 | 2.744 | 0.947 | 1.6 |
| 2000 | 0.72 | 60 | 2.747 | 0.947 | 1.9 |
| 5000 | 0.82 | 68 | 2.750 | 0.947 | 2.1 |

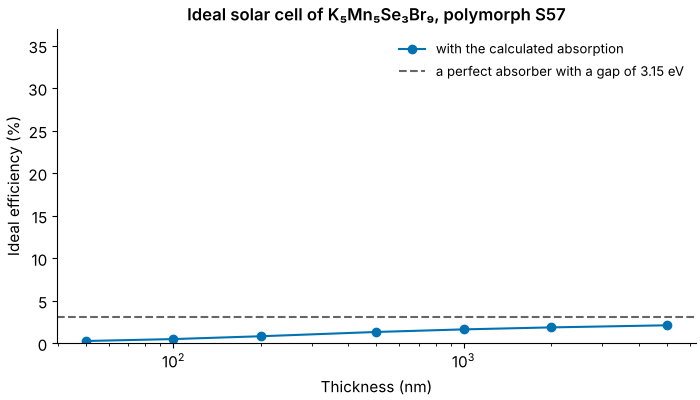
An ideal solar cell's efficiency against the film's thickness, with two passes of the light and a perfect absorber's dark current.

#### Error bars

Each value was found again from the coarser mesh's spectrum, and with the gap raised by its own error bar. Its error bar is the root of the sum of the two changes' squares. That covers the sampling of the Brillouin zone alone. The last column has each value with r²SCAN+rVV10+U's own gap, and so shows how much it hangs on the functional. Neither covers excitons, local fields or the lattice's motion.

|  | Finer mesh | Coarser mesh | Gap raised by its error bar | ± | With no shift |
| --- | --- | --- | --- | --- | --- |
| Mean electronic permittivity after the shift | 3.541 | 3.564 | 3.539 | 0.023 | 3.756 |
| Least principal permittivity | 3.471 | 3.475 | 3.469 | 0.004 | 3.673 |
| Greatest principal permittivity | 3.649 | 3.700 | 3.647 | 0.051 | 3.886 |
| Mean index at 589 nm | 1.9431 | 1.9512 | 1.9426 | 0.0081 | 2.0268 |
| Birefringence at 589 nm without local fields | 0.0646 | 0.0805 | 0.0645 | 0.0159 | 0.0884 |
| Abbe number | 19.1 | 18.4 | 19.1 | 0.6 | – |
| Energy at which absorption first reaches 1 per µm (eV) | 3.482 | 3.401 | 3.486 | 0.081 | 2.884 |
| Absorption 0.5 eV above the least direct gap (1/µm) | 2.22 | 3.72 | 2.15 | 1.50 | 1.83 |
| Absorption 1 eV above the least direct gap (1/µm) | 10.17 | 12.73 | 10.26 | 2.56 | 8.61 |
| Ideal solar efficiency of a 500 nm film (%) | 1.34 | 1.71 | 1.33 | 0.37 | 5.56 |
| Ideal solar efficiency of a 2 µm film (%) | 1.88 | 2.32 | 1.86 | 0.44 | 7.45 |
| Solar limit of a perfect absorber with the same gap (%) | 3.13 | 3.13 | 3.11 | 0.02 | 11.98 |
| Reflectance at 589 nm (%) | 10.27 | 10.39 | 10.26 | 0.12 | 11.51 |

The error bar of HSE06's gaps is the 0.0047 eV between its two meshes, and covers the mesh alone.

#### Limits

The least gap is 0.08 eV under the least direct one, and absorption between the two, which needs a phonon, a turned spin or both, is left out.

The shift rests on HSE06. Another hybrid can give another gap, which the error bars don't cover.

Local fields differ between the axes, so they can change the birefringence by far more than its error bar here. A self-consistent response to a field includes them, and this spectrum doesn't.

Transitions within an open shell (d–d or f–f), which are weak but can set a crystal's colour, aren't described by independent electrons. Nor are the multiplets and the pull of a hole left in such a shell, so an edge that starts on one is rough.

```

mean index at 589 nm: 1.951, not 1.943 (0.4% more)
local fields are still left out, and the other values, tables and pictures keep the first bands
wall time: 1525 s on 16 CPU cores (AMD EPYC)
```

Further known sources of error: the limited number of empty bands.

## Carrier masses of K5Mn5Se3Br9 (S57)

The bands are VASP's, in r²SCAN, with a Hubbard U where the polymorph has one.

The values are those of state S57, which stands for the polymorph.

### The bands

The cell, in Å, is the one relaxed in r²SCAN+rVV10, with 22 atoms. Tensors below are in its Cartesian frame, directions in square brackets are the nearest short multiples of its vectors, within 8°, and k-points are fractions of its reciprocal vectors.

```
    4.2048    -0.0050     0.0099
    1.5581    10.0158     0.0361
    0.6837     3.5074    15.5717
```

The density was found in r²SCAN+U without spin–orbit coupling, in VASP, with plane waves to 500 eV on a 6×3×2 mesh. rVV10, which serves the forces, is left out. U − J is 1.6 eV on Mn d, as fixed by matching HSE06's moment in this compound. The moments were started opposed, as in the lowest of the calculated orders that fit this cell, and the cell ended with 5.0 μB. That state is kept at every temperature. That parts the two spins' edges by 78 meV for holes and 193 meV for electrons. Once heat disorders the moments both spins would count alike, which can double a band's effective density of states and add up to (k/e) ln 2 to the size of its Seebeck coefficient.

VASP printed these iterations, with the energy, its change and the residuals:

```
       N       E                     dE             d eps       ncg     rms          rms(c)
DAV:   1     0.368893880552E+04    0.36889E+04   -0.80624E+04 11552   0.157E+03
DAV:   2     0.504244410358E+03   -0.31847E+04   -0.30849E+04 18584   0.110E+03
DAV:   3    -0.228156896808E+03   -0.73240E+03   -0.69729E+03 19704   0.617E+02
DAV:   4    -0.357562932680E+03   -0.12941E+03   -0.12485E+03 19840   0.298E+02
DAV:   5    -0.380597183403E+03   -0.23034E+02   -0.22288E+02 19840   0.986E+01
DAV:   6    -0.386911156710E+03   -0.63140E+01   -0.60821E+01 19840   0.374E+01    0.450E+01
DAV:   7    -0.313786812052E+03    0.73124E+02   -0.15329E+02 17192   0.111E+02    0.133E+01
DAV:   8    -0.315705257690E+03   -0.19184E+01   -0.28837E+01 19840   0.412E+01    0.865E+00
DAV:   9    -0.315863860016E+03   -0.15860E+00   -0.13987E+01 19016   0.365E+01    0.478E+00
DAV:  10    -0.316138045806E+03   -0.27419E+00   -0.43427E+00 18632   0.139E+01    0.316E+00
DAV:  11    -0.316181235481E+03   -0.43190E-01   -0.12348E+00 17432   0.187E+01    0.123E+00
DAV:  12    -0.316214920647E+03   -0.33685E-01   -0.25127E-01 19464   0.400E+00    0.715E-01
DAV:  13    -0.316220058085E+03   -0.51374E-02   -0.84403E-02 19688   0.290E+00    0.417E-01
DAV:  14    -0.316223262364E+03   -0.32043E-02   -0.23412E-02 18844   0.162E+00    0.270E-01
DAV:  15    -0.316223318547E+03   -0.56183E-04   -0.93089E-03 19208   0.878E-01    0.133E-01
DAV:  16    -0.316223022330E+03    0.29622E-03   -0.32724E-03 18020   0.584E-01    0.810E-02
DAV:  17    -0.316222435253E+03    0.58708E-03   -0.14045E-03 16280   0.422E-01    0.558E-02
DAV:  18    -0.316222391119E+03    0.44134E-04   -0.98028E-04 14500   0.227E-01    0.470E-02
DAV:  19    -0.316222342935E+03    0.48185E-04   -0.97921E-05  8672   0.162E-01    0.301E-02
DAV:  20    -0.316222234418E+03    0.10852E-03   -0.39927E-04 11112   0.321E-01    0.159E-02
DAV:  21    -0.316222260370E+03   -0.25952E-04   -0.43275E-04 11400   0.160E-01    0.123E-02
DAV:  22    -0.316222258029E+03    0.23404E-05   -0.63628E-05  8564   0.102E-01    0.911E-03
DAV:  23    -0.316222258711E+03   -0.68197E-06   -0.24509E-05  8320   0.137E-01
   1 F= -.31622226E+03 E0= -.31622226E+03  d E =-.139302E-19  mag=     5.0001
```

Transport needs the bands' slopes within a few kT of each edge, which a uniform mesh smooths over where a valley is narrow. So the levels were found on a 10×4×4 mesh, and its spacing was then halved, up to three times, wherever a band bends sharply near an edge. That gave 172 distinct k-points, 84 of them on the uniform mesh. 10 valence and 23 conduction levels come within 1.2 eV of the edges, and BoltzTraP2 fitted each by a Fourier series that reaches 115 Å in real space. The density, the levels and the fit took 10545 s on 16 CPUs (Intel Xeon @ 2.80GHz).

These are the levels in eV that VASP returned at the 160 k-points that come nearest to either edge, with the nearest first. V1 is the highest valence level and C1 the lowest conduction level.

| k | V3 | V2 | V1 | C1 | C2 | C3 |
| --- | --- | --- | --- | --- | --- | --- |
| (0, 0, 0) | 1.3753 | 1.6368 | 1.7144 | 4.2961 | 4.4887 | 4.6521 |
| (0, 0, 0.125) | 1.3742 | 1.6351 | 1.7141 | 4.3171 | 4.5034 | 4.6524 |
| (0, 0, 0.25) | 1.3715 | 1.6311 | 1.7132 | 4.3754 | 4.5405 | 4.6548 |
| (0, 0.125, 0.125) | 1.3739 | 1.6262 | 1.7131 | 4.3472 | 4.5403 | 4.6560 |
| (0, 0.125, 0) | 1.3744 | 1.6295 | 1.7127 | 4.3436 | 4.5384 | 4.6540 |
| (0, 0.125, 0.25) | 1.3717 | 1.6210 | 1.7127 | 4.3875 | 4.5649 | 4.6603 |
| (0, 0, 0.375) | 1.3690 | 1.6272 | 1.7124 | 4.4550 | 4.5790 | 4.6352 |
| (0, 0, 0.5) | 1.3679 | 1.6255 | 1.7121 | 4.5132 | 4.5911 | 4.5947 |
| (0, 0.125, 0.375) | 1.3692 | 1.6171 | 1.7119 | 4.4536 | 4.5957 | 4.6676 |
| (0, 0.125, −0.125) | 1.3730 | 1.6289 | 1.7119 | 4.3783 | 4.5609 | 4.6552 |
| (0, 0.125, 0.5) | 1.3678 | 1.6166 | 1.7111 | 4.5243 | 4.6142 | 4.6181 |
| (0, 0.125, −0.25) | 1.3705 | 1.6249 | 1.7111 | 4.4425 | 4.5946 | 4.6604 |
| (0, 0.125, −0.375) | 1.3683 | 1.6198 | 1.7108 | 4.5169 | 4.6152 | 4.6211 |
| (0, 0.25, 0.25) | 1.3733 | 1.6013 | 1.7102 | 4.4686 | 4.6358 | 4.6973 |
| (0, 0.25, 0.125) | 1.3742 | 1.6080 | 1.7100 | 4.4500 | 4.6366 | 4.6829 |
| (0, 0.25, 0.375) | 1.3715 | 1.5962 | 1.7098 | 4.5101 | 4.6378 | 4.6970 |
| (0, 0.25, 0) | 1.3737 | 1.6122 | 1.7093 | 4.4602 | 4.6409 | 4.6843 |
| (0, 0.25, 0.5) | 1.3700 | 1.5958 | 1.7092 | 4.5615 | 4.6408 | 4.6653 |
| (0, 0.25, −0.125) | 1.3721 | 1.6116 | 1.7086 | 4.4974 | 4.6438 | 4.6901 |
| (0, 0.25, −0.375) | 1.3695 | 1.6000 | 1.7085 | 4.5994 | 4.6290 | 4.6423 |
| (0, 0.25, −0.25) | 1.3704 | 1.6066 | 1.7083 | 4.5519 | 4.6438 | 4.6597 |
| (0, 0.375, 0.375) | 1.3750 | 1.5776 | 1.7078 | 4.5793 | 4.6523 | 4.7171 |
| (0, 0.375, 0.25) | 1.3753 | 1.5841 | 1.7077 | 4.5648 | 4.6545 | 4.7185 |
| (0, 0.375, 0.5) | 1.3741 | 1.5759 | 1.7075 | 4.6013 | 4.6518 | 4.7037 |
| (0, 0.375, 0.125) | 1.3750 | 1.5916 | 1.7072 | 4.5646 | 4.6540 | 4.7101 |
| (0, 0.5, 0.5) | 1.3761 | 1.5681 | 1.7070 | 4.6151 | 4.6556 | 4.7230 |
| (0, 0.375, −0.375) | 1.3732 | 1.5801 | 1.7070 | 4.6259 | 4.6518 | 4.6798 |
| (0, 0.5, 0.375) | 1.3759 | 1.5712 | 1.7068 | 4.6174 | 4.6555 | 4.7173 |
| (0, 0.375, 0) | 1.3741 | 1.5956 | 1.7067 | 4.5813 | 4.6539 | 4.6954 |
| (0, 0.375, −0.25) | 1.3729 | 1.5876 | 1.7065 | 4.6382 | 4.6529 | 4.6592 |
| (0, 0.5, 0.25) | 1.3753 | 1.5786 | 1.7064 | 4.6236 | 4.6559 | 4.7030 |
| (0, 0.375, −0.125) | 1.3732 | 1.5939 | 1.7064 | 4.6089 | 4.6532 | 4.6768 |
| (0, 0.5, 0.125) | 1.3748 | 1.5859 | 1.7059 | 4.6328 | 4.6560 | 4.6867 |
| (0, 0.5, 0) | 1.3745 | 1.5889 | 1.7057 | 4.6393 | 4.6559 | 4.6766 |
| (0.05, −0.125, 0) | 1.3608 | 1.6052 | 1.6748 | 4.4347 | 4.5846 | 4.6556 |
| (0.05, −0.125, −0.125) | 1.3607 | 1.5989 | 1.6745 | 4.4386 | 4.5830 | 4.6596 |
| (0.05, −0.125, 0.125) | 1.3593 | 1.6071 | 1.6744 | 4.4656 | 4.6030 | 4.6575 |
| (0.05, −0.125, −0.25) | 1.3589 | 1.5919 | 1.6736 | 4.4753 | 4.5964 | 4.6707 |
| (0.05, −0.125, 0.25) | 1.3570 | 1.6036 | 1.6735 | 4.5225 | 4.6213 | 4.6730 |
| (0.05, −0.25, −0.125) | 1.3625 | 1.5778 | 1.6733 | 4.5414 | 4.6276 | 4.7316 |
| (0.05, −0.25, −0.25) | 1.3620 | 1.5683 | 1.6731 | 4.5573 | 4.6273 | 4.7293 |
| (0.05, −0.25, 0) | 1.3618 | 1.5850 | 1.6730 | 4.5500 | 4.6302 | 4.7305 |
| (0.05, −0.125, −0.375) | 1.3567 | 1.5885 | 1.6728 | 4.5341 | 4.6127 | 4.6896 |
| (0.05, −0.125, 0.375) | 1.3553 | 1.5968 | 1.6727 | 4.5860 | 4.6256 | 4.6766 |
| (0.05, −0.25, −0.375) | 1.3605 | 1.5624 | 1.6725 | 4.5913 | 4.6289 | 4.7172 |
| (0.05, −0.125, 0.5) | 1.3552 | 1.5905 | 1.6724 | 4.5938 | 4.6224 | 4.6681 |
| (0.05, −0.25, 0.125) | 1.3604 | 1.5861 | 1.6723 | 4.5808 | 4.6334 | 4.7224 |
| (0.05, −0.25, 0.5) | 1.3591 | 1.5637 | 1.6718 | 4.6323 | 4.6332 | 4.6996 |
| (0.05, −0.25, 0.25) | 1.3589 | 1.5805 | 1.6717 | 4.6244 | 4.6348 | 4.7045 |
| (0.05, −0.25, 0.375) | 1.3584 | 1.5713 | 1.6715 | 4.6338 | 4.6635 | 4.6773 |
| (0.05, 0, 0.125) | 1.3565 | 1.6208 | 1.6694 | 4.3934 | 4.5504 | 4.6423 |
| (0.05, 0, 0) | 1.3577 | 1.6201 | 1.6690 | 4.3745 | 4.5356 | 4.6434 |
| (0.05, 0, 0.25) | 1.3542 | 1.6180 | 1.6688 | 4.4471 | 4.5836 | 4.6440 |
| (0.05, 0, −0.125) | 1.3570 | 1.6161 | 1.6680 | 4.3948 | 4.5465 | 4.6462 |
| (0.05, 0, 0.375) | 1.3521 | 1.6133 | 1.6677 | 4.5198 | 4.6117 | 4.6545 |
| (0.05, −0.375, −0.25) | 1.3619 | 1.5551 | 1.6670 | 4.6320 | 4.6386 | 4.7519 |
| (0.05, 0, −0.25) | 1.3548 | 1.6113 | 1.6669 | 4.4493 | 4.5755 | 4.6521 |
| (0.05, −0.375, −0.375) | 1.3616 | 1.5470 | 1.6668 | 4.6385 | 4.6410 | 4.7507 |
| (0.05, 0, 0.5) | 1.3514 | 1.6094 | 1.6667 | 4.5715 | 4.6156 | 4.6455 |
| (0.05, −0.375, −0.125) | 1.3615 | 1.5652 | 1.6667 | 4.6331 | 4.6389 | 4.7430 |
| (0.05, 0, −0.375) | 1.3525 | 1.6086 | 1.6664 | 4.5225 | 4.6035 | 4.6629 |
| (0.05, −0.375, 0.5) | 1.3609 | 1.5459 | 1.6664 | 4.6397 | 4.6552 | 4.7422 |
| (0.05, −0.375, 0) | 1.3607 | 1.5714 | 1.6661 | 4.6399 | 4.6453 | 4.7325 |
| (0.05, −0.375, 0.375) | 1.3601 | 1.5525 | 1.6658 | 4.6404 | 4.6690 | 4.7295 |
| (0.05, −0.375, 0.125) | 1.3600 | 1.5703 | 1.6656 | 4.6406 | 4.6636 | 4.7214 |
| (0.05, −0.375, 0.25) | 1.3597 | 1.5626 | 1.6655 | 4.6407 | 4.6754 | 4.7183 |
| (0.05, 0.125, 0.25) | 1.3502 | 1.6151 | 1.6602 | 4.4453 | 4.5958 | 4.6503 |
| (0.05, 0.125, 0.125) | 1.3522 | 1.6189 | 1.6600 | 4.4072 | 4.5738 | 4.6465 |
| (0.05, 0.125, 0.375) | 1.3483 | 1.6109 | 1.6594 | 4.5075 | 4.6163 | 4.6664 |
| (0.05, 0.5, 0.5) | 1.3584 | 1.5470 | 1.6594 | 4.6428 | 4.6561 | 4.7642 |
| (0.05, 0.5, −0.375) | 1.3583 | 1.5502 | 1.6594 | 4.6422 | 4.6583 | 4.7557 |
| (0.05, 0.125, 0) | 1.3531 | 1.6202 | 1.6590 | 4.4043 | 4.5696 | 4.6470 |
| (0.05, 0.5, 0.375) | 1.3582 | 1.5513 | 1.6590 | 4.6434 | 4.6562 | 4.7598 |
| (0.05, 0.5, −0.25) | 1.3579 | 1.5588 | 1.6590 | 4.6427 | 4.6640 | 4.7407 |
| (0.05, 0.5, −0.125) | 1.3575 | 1.5677 | 1.6585 | 4.6421 | 4.6698 | 4.7272 |
| (0.05, 0.5, 0.25) | 1.3579 | 1.5604 | 1.6584 | 4.6435 | 4.6597 | 4.7458 |
| (0.05, 0.125, 0.5) | 1.3476 | 1.6089 | 1.6582 | 4.5728 | 4.6220 | 4.6622 |
| (0.05, 0.5, 0) | 1.3574 | 1.5718 | 1.6580 | 4.6427 | 4.6719 | 4.7229 |
| (0.05, 0.5, 0.125) | 1.3575 | 1.5688 | 1.6580 | 4.6435 | 4.6661 | 4.7312 |
| (0.05, 0.125, −0.125) | 1.3523 | 1.6182 | 1.6577 | 4.4377 | 4.5857 | 4.6522 |
| (0.05, 0.125, −0.375) | 1.3484 | 1.6102 | 1.6572 | 4.5677 | 4.6196 | 4.6580 |
| (0.05, 0.125, −0.25) | 1.3503 | 1.6140 | 1.6570 | 4.4989 | 4.6080 | 4.6660 |
| (0.05, 0.375, 0.375) | 1.3530 | 1.5675 | 1.6541 | 4.6197 | 4.6426 | 4.7468 |
| (0.05, 0.375, 0.5) | 1.3524 | 1.5652 | 1.6541 | 4.6393 | 4.6403 | 4.7344 |
| (0.05, 0.25, 0.25) | 1.3496 | 1.5970 | 1.6540 | 4.5146 | 4.6327 | 4.7105 |
| (0.05, 0.25, 0.375) | 1.3482 | 1.5919 | 1.6539 | 4.5545 | 4.6332 | 4.7205 |
| (0.05, 0.375, 0.25) | 1.3535 | 1.5746 | 1.6537 | 4.6055 | 4.6424 | 4.7462 |
| (0.05, 0.375, −0.375) | 1.3520 | 1.5691 | 1.6535 | 4.6401 | 4.6600 | 4.7131 |
| (0.05, 0.25, 0.125) | 1.3507 | 1.6028 | 1.6532 | 4.4965 | 4.6310 | 4.6989 |
| (0.05, 0.25, 0.5) | 1.3473 | 1.5905 | 1.6532 | 4.6027 | 4.6335 | 4.6956 |
| (0.05, 0.375, 0.125) | 1.3536 | 1.5822 | 1.6529 | 4.6046 | 4.6412 | 4.7358 |
| (0.05, 0.375, −0.25) | 1.3521 | 1.5767 | 1.6527 | 4.6395 | 4.6686 | 4.6948 |
| (0.05, 0.375, 0) | 1.3532 | 1.5858 | 1.6523 | 4.6184 | 4.6403 | 4.7212 |
| (0.05, 0.375, −0.125) | 1.3526 | 1.5836 | 1.6523 | 4.6396 | 4.6439 | 4.7055 |
| (0.05, 0.25, 0) | 1.3509 | 1.6058 | 1.6521 | 4.5063 | 4.6303 | 4.7052 |
| (0.05, 0.25, −0.375) | 1.3475 | 1.5936 | 1.6521 | 4.6326 | 4.6400 | 4.6616 |
| (0.05, 0.25, −0.25) | 1.3486 | 1.5993 | 1.6514 | 4.5943 | 4.6322 | 4.6862 |
| (0.05, 0.25, −0.125) | 1.3500 | 1.6043 | 1.6514 | 4.5421 | 4.6308 | 4.7096 |
| (0.1, 0, 0.25) | 1.2980 | 1.5662 | 1.5922 | 4.5896 | 4.6233 | 4.6953 |
| (0.1, 0, 0) | 1.3002 | 1.5657 | 1.5912 | 4.5722 | 4.5802 | 4.6896 |
| (0.4, 0.25, 0.5) | 0.8222 | 1.0692 | 1.3760 | 4.4210 | 4.6725 | 4.8005 |
| (0.4, 0.25, 0.25) | 0.8227 | 1.0704 | 1.3793 | 4.4225 | 4.6777 | 4.7951 |
| (0.4, 0.25, −0.25) | 0.8232 | 1.0709 | 1.3758 | 4.4237 | 4.6710 | 4.7985 |
| (0.1, 0.25, 0) | 1.2796 | 1.5403 | 1.5853 | 4.6021 | 4.6531 | 4.6978 |
| (0.4, 0.25, 0) | 0.8237 | 1.0721 | 1.3791 | 4.4254 | 4.6763 | 4.7930 |
| (0.1, 0, 0.5) | 1.2966 | 1.5634 | 1.5827 | 4.5946 | 4.6682 | 4.7224 |
| (0.1, 0, −0.25) | 1.2988 | 1.5630 | 1.5817 | 4.5872 | 4.6246 | 4.6887 |
| (0.1, 0.25, −0.25) | 1.2794 | 1.5396 | 1.5788 | 4.6048 | 4.6912 | 4.7168 |
| (0.1, 0.25, 0.25) | 1.2781 | 1.5426 | 1.5772 | 4.6036 | 4.6560 | 4.7025 |
| (0.1, −0.25, 0) | 1.3119 | 1.5500 | 1.5720 | 4.5981 | 4.6837 | 4.7613 |
| (0.1, −0.25, −0.25) | 1.3121 | 1.5289 | 1.5714 | 4.5974 | 4.6887 | 4.7543 |
| (0.1, 0.25, 0.5) | 1.2779 | 1.5419 | 1.5706 | 4.6057 | 4.6851 | 4.7269 |
| (0.1, −0.25, 0.25) | 1.3102 | 1.5471 | 1.5704 | 4.6014 | 4.6922 | 4.7736 |
| (0.1, −0.25, 0.5) | 1.3103 | 1.5257 | 1.5699 | 4.6011 | 4.6961 | 4.7667 |
| (0.4, 0.5, −0.25) | 0.8238 | 1.0771 | 1.3719 | 4.4411 | 4.6732 | 4.7973 |
| (0.4, 0.5, 0.5) | 0.8228 | 1.0774 | 1.3720 | 4.4416 | 4.6755 | 4.7937 |
| (0.4, 0.5, 0) | 0.8249 | 1.0779 | 1.3726 | 4.4445 | 4.6690 | 4.7961 |
| (0.4, 0.5, 0.25) | 0.8239 | 1.0782 | 1.3728 | 4.4454 | 4.6708 | 4.7909 |
| (0.4, 0, 0.25) | 0.8209 | 1.0683 | 1.3401 | 4.4465 | 4.6634 | 4.7798 |
| (0.4, 0, 0) | 0.8197 | 1.0696 | 1.3436 | 4.4477 | 4.6692 | 4.7747 |
| (0.5, 0.5, 0.5) | 0.8054 | 1.0103 | 1.3459 | 4.4482 | 4.7963 | 4.8002 |
| (0.4, 0, 0.5) | 0.8234 | 1.0694 | 1.3366 | 4.4484 | 4.6593 | 4.7836 |
| (0.4, 0, −0.25) | 0.8223 | 1.0707 | 1.3401 | 4.4495 | 4.6643 | 4.7792 |
| (0.5, 0.5, 0.25) | 0.8050 | 1.0105 | 1.3456 | 4.4503 | 4.7745 | 4.7943 |
| (0.5, 0.5, 0) | 0.8045 | 1.0107 | 1.3452 | 4.4529 | 4.7623 | 4.7919 |
| (0.3, 0.25, 0.25) | 0.8638 | 1.2175 | 1.4711 | 4.4545 | 4.5718 | 4.7866 |
| (0.3, 0.25, 0.5) | 0.8711 | 1.2190 | 1.4685 | 4.4551 | 4.5728 | 4.7869 |
| (0.3, 0.25, 0) | 0.8487 | 1.2183 | 1.4715 | 4.4553 | 4.5703 | 4.7872 |
| (0.3, 0.25, −0.25) | 0.8581 | 1.2197 | 1.4689 | 4.4559 | 4.5714 | 4.7876 |
| (0.5, 0.25, 0.5) | 0.7990 | 0.9999 | 1.3181 | 4.4594 | 4.7514 | 4.7990 |
| (0.5, 0.25, 0.25) | 0.8005 | 1.0015 | 1.3229 | 4.4600 | 4.7719 | 4.7986 |
| (0.1, 0.5, 0.5) | 1.2953 | 1.5154 | 1.5501 | 4.6118 | 4.7018 | 4.7815 |
| (0.1, 0.5, −0.25) | 1.2956 | 1.5289 | 1.5501 | 4.6111 | 4.7017 | 4.7832 |
| (0.5, 0.25, −0.25) | 0.7987 | 0.9999 | 1.3180 | 4.4607 | 4.7445 | 4.7973 |
| (0.5, 0.25, 0) | 0.8002 | 1.0014 | 1.3228 | 4.4616 | 4.7594 | 4.7985 |
| (0.1, 0.5, 0.25) | 1.2950 | 1.5321 | 1.5489 | 4.6120 | 4.7030 | 4.7784 |
| (0.1, 0.5, 0) | 1.2953 | 1.5447 | 1.5488 | 4.6111 | 4.7038 | 4.7790 |
| (0.2, 0.25, 0) | 1.0415 | 1.3654 | 1.5461 | 4.5518 | 4.5696 | 4.8132 |
| (0.4, −0.25, 0) | 0.8186 | 1.0756 | 1.3369 | 4.4677 | 4.6627 | 4.7900 |
| (0.2, 0.25, 0.25) | 1.0416 | 1.3658 | 1.5422 | 4.5519 | 4.5698 | 4.8081 |
| (0.4, −0.25, −0.25) | 0.8202 | 1.0767 | 1.3359 | 4.4684 | 4.6662 | 4.7862 |
| (0.2, 0.25, −0.25) | 1.0432 | 1.3665 | 1.5419 | 4.5533 | 4.5709 | 4.8141 |
| (0.3, 0, 0) | 0.8587 | 1.2253 | 1.4439 | 4.4696 | 4.5604 | 4.7847 |
| (0.4, −0.25, 0.25) | 0.8197 | 1.0761 | 1.3343 | 4.4702 | 4.6583 | 4.7899 |
| (0.3, 0, 0.25) | 0.8760 | 1.2267 | 1.4456 | 4.4706 | 4.5619 | 4.7836 |
| (0.2, 0, 0.25) | 1.0858 | 1.3837 | 1.5398 | 4.5405 | 4.5727 | 4.8206 |
| (0.3, 0, −0.25) | 0.8641 | 1.2257 | 1.4405 | 4.4708 | 4.5591 | 4.7871 |
| (0.3, 0, 0.5) | 0.8809 | 1.2271 | 1.4423 | 4.4709 | 4.5610 | 4.7863 |
| (0.4, −0.25, 0.5) | 0.8212 | 1.0772 | 1.3333 | 4.4713 | 4.6615 | 4.7878 |
| (0.2, 0.25, 0.5) | 1.0433 | 1.3669 | 1.5379 | 4.5536 | 4.5723 | 4.8096 |
| (0.5, 0, 0.5) | 0.7933 | 0.9901 | 1.2900 | 4.4729 | 4.7283 | 4.8007 |
| (0.5, 0, 0) | 0.7960 | 0.9927 | 1.3012 | 4.4730 | 4.7490 | 4.8031 |
| (0.5, 0, 0.25) | 0.7947 | 0.9914 | 1.2956 | 4.4735 | 4.7372 | 4.8011 |
| (0.2, 0, 0) | 1.0854 | 1.3823 | 1.5360 | 4.5383 | 4.5712 | 4.8230 |
| (0.2, 0, 0.5) | 1.0862 | 1.3822 | 1.5335 | 4.5415 | 4.5729 | 4.8214 |
| (0.2, 0, −0.25) | 1.0858 | 1.3809 | 1.5296 | 4.5396 | 4.5710 | 4.8243 |
| (0.3, 0.5, 0.5) | 0.8613 | 1.2171 | 1.4332 | 4.4851 | 4.5721 | 4.7861 |
| (0.3, 0.5, −0.25) | 0.8565 | 1.2186 | 1.4353 | 4.4857 | 4.5724 | 4.7888 |
| (0.3, 0.5, 0.25) | 0.8536 | 1.2171 | 1.4390 | 4.4859 | 4.5701 | 4.7872 |
| (0.3, 0.5, 0) | 0.8485 | 1.2186 | 1.4410 | 4.4861 | 4.5722 | 4.7893 |

BoltzTraP2 returned 1.7144 eV for the valence band's top and 4.2961 eV for the conduction band's bottom. Their difference is a gap of 2.582 eV, against 1.585 eV in the run that relaxed the cell, which had rVV10 and other settings, and no Hubbard term. The gap is left as it is, with no hybrid's correction.

A series can swing between its points, so 32 further k-points beside the edges were calculated and kept out of the fit:

| k | V1 calculated | V1 fitted | C1 calculated | C1 fitted |
| --- | --- | --- | --- | --- |
| (0.007, −0.007, 0.011) | 1.7135 | 1.7135 | 4.2982 | 4.2980 |
| (0.005, 0.039, −0.028) | 1.7133 | 1.7133 | 4.3035 | 4.3032 |
| (−0.019, 0.024, 0.071) | 1.7078 | 1.7078 | 4.3161 | 4.3147 |
| (−0.035, 0.102, −0.057) | 1.6945 | 1.6946 | 4.3862 | 4.3854 |
| (0.007, −0.007, 0.261) | 1.7123 | 1.7123 | 4.3850 | 4.3846 |
| (0.005, 0.039, 0.222) | 1.7129 | 1.7128 | 4.3554 | 4.3552 |
| (−0.019, 0.024, 0.321) | 1.7061 | 1.7061 | 4.4262 | 4.4248 |
| (−0.035, 0.102, 0.193) | 1.6940 | 1.6940 | 4.4028 | 4.4019 |
| (0.007, −0.007, −0.489) | 1.7112 | 1.7112 | 4.5137 | 4.5135 |
| (0.005, 0.039, 0.472) | 1.7112 | 1.7112 | 4.5047 | 4.5058 |
| (−0.019, 0.024, −0.429) | 1.7058 | 1.7059 | 4.5055 | 4.5067 |
| (−0.035, 0.102, 0.443) | 1.6924 | 1.6925 | 4.5301 | 4.5336 |
| (0.007, 0.243, 0.011) | 1.7070 | 1.7070 | 4.4490 | 4.4479 |
| (0.005, 0.289, −0.028) | 1.7065 | 1.7065 | 4.5057 | 4.5060 |
| (−0.019, 0.274, 0.071) | 1.7059 | 1.7059 | 4.4945 | 4.4953 |
| (−0.035, 0.352, −0.057) | 1.6881 | 1.6881 | 4.6138 | 4.6154 |
| (0.007, 0.243, 0.261) | 1.7079 | 1.7079 | 4.4641 | 4.4635 |
| (0.005, 0.289, 0.222) | 1.7077 | 1.7077 | 4.4940 | 4.4938 |
| (−0.019, 0.274, 0.321) | 1.7060 | 1.7061 | 4.5245 | 4.5259 |
| (−0.035, 0.352, 0.193) | 1.6891 | 1.6892 | 4.5884 | 4.5890 |
| (0.407, 0.243, 0.261) | 1.3726 | 1.3726 | 4.4236 | 4.4233 |
| (0.405, 0.289, 0.222) | 1.3787 | 1.3787 | 4.4241 | 4.4240 |
| (0.381, 0.274, 0.321) | 1.3967 | 1.3966 | 4.4207 | 4.4229 |
| (0.365, 0.352, 0.193) | 1.4111 | 1.4110 | 4.4296 | 4.4339 |
| (0.407, 0.243, −0.489) | 1.3691 | 1.3691 | 4.4221 | 4.4221 |
| (0.405, 0.289, 0.472) | 1.3759 | 1.3759 | 4.4211 | 4.4215 |
| (0.381, 0.274, −0.429) | 1.3941 | 1.3939 | 4.4203 | 4.4225 |
| (0.365, 0.352, 0.443) | 1.4092 | 1.4089 | 4.4270 | 4.4312 |
| (0.407, 0.243, −0.239) | 1.3693 | 1.3692 | 4.4251 | 4.4249 |
| (0.405, 0.289, −0.278) | 1.3748 | 1.3748 | 4.4234 | 4.4235 |
| (0.381, 0.274, −0.179) | 1.3949 | 1.3948 | 4.4233 | 4.4254 |
| (0.365, 0.352, −0.307) | 1.4080 | 1.4079 | 4.4280 | 4.4319 |

Over all the bands, weighted by how near each level is to its edge, the root mean square miss is 0.9 meV. The series doesn't overshoot the calculated edges.

### Valleys and band edges

A valley is a minimum of a band's distance from the gap. Minima with a barrier of under 15 meV between them count as one valley, which is placed at a point of symmetry if it holds one, and its depth is that of its lowest point. These lie within 0.3 eV of their edge. Copies are those that symmetry makes, less any that are joined in that way, and more copies or bands hold more carriers at the same energy. Each band here holds one electron to a cell, since the two spins are counted apart.

| Carriers | k | Depth (eV) | Copies | Bands |
| --- | --- | --- | --- | --- |
| holes | (0, 0, 0) | 0.000 | 1 | 1 |
| holes | (0, 0, 0) | 0.078 | 1 | 1 |
| electrons | (0, 0, 0) | 0.000 | 1 | 1 |
| electrons | (0.396, 0.25, 0.458) | 0.125 | 2 | 1 |
| electrons | (0, 0, 0) | 0.193 | 1 | 1 |
| electrons | (0, 0, 0.5) | 0.295 | 1 | 1 |

The highest valence band is 0.72 eV wide among the calculated points, and the lowest conduction band 0.41 eV.

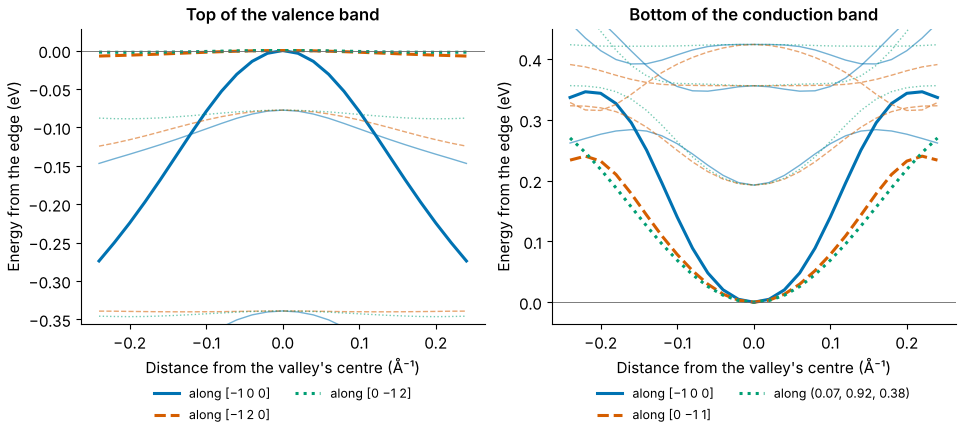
The interpolated bands of K5Mn5Se3Br9 (S57) near each edge, in r²SCAN+U, along the three principal axes of that side's conductivity. Thick lines are the band at the edge, and thin ones any of the next three that come into view. The two panels have their own scales.

The band at the holes' edge, in eV from that edge, through k = (0, 0, 0):

| Distance (Å⁻¹) | Along [−1 0 0] | Along [−1 2 0] | Along [0 −1 2] |
| --- | --- | --- | --- |
| −0.24 | −0.2740 | −0.0072 | −0.0021 |
| −0.22 | −0.2501 | −0.0066 | −0.0023 |
| −0.20 | −0.2246 | −0.0060 | −0.0023 |
| −0.18 | −0.1972 | −0.0053 | −0.0022 |
| −0.16 | −0.1683 | −0.0046 | −0.0021 |
| −0.14 | −0.1383 | −0.0038 | −0.0019 |
| −0.12 | −0.1082 | −0.0030 | −0.0016 |
| −0.10 | −0.0793 | −0.0022 | −0.0012 |
| −0.08 | −0.0530 | −0.0015 | −0.0008 |
| −0.06 | −0.0309 | −0.0009 | −0.0004 |
| −0.04 | −0.0141 | −0.0004 | −0.0002 |
| −0.02 | −0.0036 | −0.0001 | 0.0000 |
| 0.00 | 0.0000 | 0.0000 | 0.0000 |
| 0.02 | −0.0036 | −0.0001 | 0.0000 |
| 0.04 | −0.0141 | −0.0004 | −0.0002 |
| 0.06 | −0.0309 | −0.0009 | −0.0004 |
| 0.08 | −0.0530 | −0.0015 | −0.0008 |
| 0.10 | −0.0793 | −0.0022 | −0.0012 |
| 0.12 | −0.1082 | −0.0030 | −0.0016 |
| 0.14 | −0.1383 | −0.0038 | −0.0019 |
| 0.16 | −0.1683 | −0.0046 | −0.0021 |
| 0.18 | −0.1972 | −0.0053 | −0.0022 |
| 0.20 | −0.2246 | −0.0060 | −0.0023 |
| 0.22 | −0.2501 | −0.0066 | −0.0023 |
| 0.24 | −0.2740 | −0.0072 | −0.0021 |

Its rise is its mean move away from the gap at ±0.04 Å⁻¹, and a parabola has m/mₑ = 3.81 eV Å² × k² over that rise. These masses are the fitted series' at this one point, and the next section's average over all the warm carriers. A rise that is smaller than the fit's miss of 0.9 meV gives only a rough one.

| Along | Rise (meV) | Mass (mₑ) |
| --- | --- | --- |
| [−1 0 0] | 14.10 | 0.43 |
| [−1 2 0] | 0.40 | 15 |
| [0 −1 2] | 0.20 | flat |

The band at the electrons' edge, in eV from that edge, through k = (0, 0, 0):

| Distance (Å⁻¹) | Along [−1 0 0] | Along [0 −1 1] | Along (0.07, 0.92, 0.38) |
| --- | --- | --- | --- |
| −0.24 | 0.3367 | 0.2337 | 0.2701 |
| −0.22 | 0.3461 | 0.2402 | 0.2462 |
| −0.20 | 0.3436 | 0.2321 | 0.2185 |
| −0.18 | 0.3268 | 0.2101 | 0.1881 |
| −0.16 | 0.2952 | 0.1785 | 0.1566 |
| −0.14 | 0.2501 | 0.1432 | 0.1254 |
| −0.12 | 0.1961 | 0.1091 | 0.0959 |
| −0.10 | 0.1400 | 0.0785 | 0.0690 |
| −0.08 | 0.0888 | 0.0518 | 0.0453 |
| −0.06 | 0.0481 | 0.0297 | 0.0258 |
| −0.04 | 0.0203 | 0.0132 | 0.0114 |
| −0.02 | 0.0048 | 0.0033 | 0.0028 |
| 0.00 | 0.0000 | 0.0000 | 0.0000 |
| 0.02 | 0.0048 | 0.0033 | 0.0028 |
| 0.04 | 0.0203 | 0.0132 | 0.0114 |
| 0.06 | 0.0481 | 0.0297 | 0.0258 |
| 0.08 | 0.0888 | 0.0518 | 0.0453 |
| 0.10 | 0.1400 | 0.0785 | 0.0690 |
| 0.12 | 0.1961 | 0.1091 | 0.0959 |
| 0.14 | 0.2501 | 0.1432 | 0.1254 |
| 0.16 | 0.2952 | 0.1785 | 0.1566 |
| 0.18 | 0.3268 | 0.2101 | 0.1881 |
| 0.20 | 0.3436 | 0.2321 | 0.2185 |
| 0.22 | 0.3461 | 0.2402 | 0.2462 |
| 0.24 | 0.3367 | 0.2337 | 0.2701 |

Its rises and masses are found in the same way.

| Along | Rise (meV) | Mass (mₑ) |
| --- | --- | --- |
| [−1 0 0] | 20.30 | 0.30 |
| [0 −1 1] | 13.20 | 0.46 |
| (0.07, 0.92, 0.38) | 11.40 | 0.53 |

### Effective masses

The mass that counts for conduction averages over every valley and band that the carriers occupy. With one time τ between collisions, σ = ne²τ/m, so the calculated σ/τ and n give the tensor 1/m without any knowledge of τ.

For holes at 300 K, BoltzTraP2 returned these densities and conductivities, with σ/τ in 10¹⁶ S/(m s):

| Fermi level into the band (eV) | Holes per cm³ | xx | xy | xz | yy | yz | zz |
| --- | --- | --- | --- | --- | --- | --- | --- |
| −0.230 | 1.21×10¹⁶ | 0.0686 | 0.0002 | 0.0001 | 0.0007 | 0.0000 | 0.0001 |
| −0.210 | 2.62×10¹⁶ | 0.1487 | 0.0005 | 0.0003 | 0.0014 | 0.0000 | 0.0002 |
| −0.190 | 5.67×10¹⁶ | 0.3222 | 0.0011 | 0.0007 | 0.0031 | 0.0000 | 0.0004 |
| −0.170 | 1.23×10¹⁷ | 0.6980 | 0.0025 | 0.0015 | 0.0068 | 0.0001 | 0.0008 |
| −0.150 | 2.66×10¹⁷ | 1.5116 | 0.0054 | 0.0031 | 0.0147 | 0.0002 | 0.0017 |
| −0.130 | 5.76×10¹⁷ | 3.2694 | 0.0115 | 0.0068 | 0.0318 | 0.0004 | 0.0037 |
| −0.110 | 1.24×10¹⁸ | 7.0533 | 0.0247 | 0.0147 | 0.0687 | 0.0008 | 0.0079 |
| −0.090 | 2.67×10¹⁸ | 15.1346 | 0.0519 | 0.0315 | 0.1480 | 0.0018 | 0.0171 |
| −0.070 | 5.68×10¹⁸ | 32.1064 | 0.1056 | 0.0668 | 0.3160 | 0.0041 | 0.0366 |
| −0.050 | 1.18×10¹⁹ | 66.5452 | 0.1996 | 0.1385 | 0.6648 | 0.0093 | 0.0776 |
| −0.030 | 2.36×10¹⁹ | 131.9350 | 0.3241 | 0.2746 | 1.3610 | 0.0219 | 0.1614 |
| −0.010 | 4.42×10¹⁹ | 242.5310 | 0.3738 | 0.5037 | 2.6774 | 0.0524 | 0.3282 |
| +0.010 | 7.52×10¹⁹ | 400.3420 | 0.0829 | 0.8225 | 5.0432 | 0.1233 | 0.6541 |

Between those rows, the 1.0×10¹⁷ holes per cm³ of a net doping of 10¹⁷ have this σ/τ, in the same unit:

```
    0.5677     0.0020     0.0012
    0.0020     0.0055     0.0001
    0.0012     0.0001     0.0006
```

Dividing by ne²/mₑ = 0.2818, also in that unit, gives 1/m in 1/mₑ:

```
    2.015     0.007     0.004
    0.007     0.020     0.000
    0.004     0.000     0.002
```

Its principal masses are 0.50 along [1 0 0], over 30 along [−1 2 0] and over 30 along [0 −1 2]. The conductivity mass of grains side by side is their harmonic mean, 1.47 mₑ. The Fermi level lies 0.175 eV from the edge, inside the gap, where one parabolic band of free electrons would hold 2.84×10¹⁶ per cm³. The density-of-states mass is therefore (1.00×10¹⁷/2.84×10¹⁶)^(2/3) = 2.31 mₑ.

With four different tenths of the k-points left out of the fit, though never the two at the edges, the conductivity mass is 1.474, 1.473, 1.474 and 1.473. Its largest change, 8.7×10⁻⁴ mₑ, is taken as the error from the sampling.

For electrons at 300 K, BoltzTraP2 returned these densities and conductivities, with σ/τ in 10¹⁶ S/(m s):

| Fermi level into the band (eV) | Electrons per cm³ | xx | xy | xz | yy | yz | zz |
| --- | --- | --- | --- | --- | --- | --- | --- |
| −0.152 | 1.46×10¹⁶ | 0.1011 | −0.0037 | −0.0003 | 0.0503 | −0.0021 | 0.0544 |
| −0.132 | 3.17×10¹⁶ | 0.2189 | −0.0079 | −0.0006 | 0.1089 | −0.0045 | 0.1177 |
| −0.112 | 6.87×10¹⁶ | 0.4733 | −0.0172 | −0.0013 | 0.2355 | −0.0097 | 0.2545 |
| −0.092 | 1.48×10¹⁷ | 1.0208 | −0.0370 | −0.0028 | 0.5077 | −0.0209 | 0.5485 |
| −0.072 | 3.19×10¹⁷ | 2.1893 | −0.0793 | −0.0059 | 1.0877 | −0.0448 | 1.1746 |
| −0.052 | 6.81×10¹⁷ | 4.6408 | −0.1678 | −0.0123 | 2.3005 | −0.0947 | 2.4821 |
| −0.032 | 1.43×10¹⁸ | 9.6177 | −0.3464 | −0.0246 | 4.7461 | −0.1956 | 5.1117 |
| −0.012 | 2.92×10¹⁸ | 19.1556 | −0.6852 | −0.0459 | 9.3745 | −0.3869 | 10.0606 |
| +0.008 | 5.76×10¹⁸ | 35.9402 | −1.2726 | −0.0767 | 17.3462 | −0.7174 | 18.4911 |
| +0.028 | 1.09×10¹⁹ | 62.6500 | −2.1967 | −0.1123 | 29.6333 | −1.2284 | 31.2147 |
| +0.048 | 2.01×10¹⁹ | 101.4690 | −3.5523 | −0.1414 | 46.7760 | −1.9399 | 48.2981 |
| +0.068 | 3.67×10¹⁹ | 154.5810 | −5.5038 | −0.1495 | 69.1802 | −2.8549 | 69.2014 |
| +0.088 | 6.65×10¹⁹ | 225.2750 | −8.3484 | −0.1237 | 97.5804 | −3.9694 | 93.1379 |

Between those rows, the 1.0×10¹⁷ electrons per cm³ of a net doping of 10¹⁷ have this σ/τ, in the same unit:

```
    0.6890    -0.0250    -0.0019
   -0.0250     0.3428    -0.0141
   -0.0019    -0.0141     0.3704
```

Dividing by ne²/mₑ = 0.2818, also in that unit, gives 1/m in 1/mₑ:

```
    2.445    -0.089    -0.007
   -0.089     1.216    -0.050
   -0.007    -0.050     1.314
```

Its principal masses are 0.41 along [1 0 0], 0.75 along [0 −1 1] and 0.84 along (0.07, 0.92, 0.37). The conductivity mass of grains side by side is their harmonic mean, 0.603 mₑ. The Fermi level lies 0.102 eV from the edge, inside the gap, where one parabolic band of free electrons would hold 4.83×10¹⁷ per cm³. The density-of-states mass is therefore (1.00×10¹⁷/4.83×10¹⁷)^(2/3) = 0.350 mₑ.

With four different tenths of the k-points left out of the fit, though never the two at the edges, the conductivity mass is 0.6099, 0.6006, 0.6024 and 0.6020. Its largest change, 0.0070 mₑ, is taken as the error from the sampling. BoltzTraP2's four fits and sums, for both carriers, took 25 s on 4 CPUs (AMD EPYC).

Hotter carriers reach further from the edge, where a band is no longer a parabola and other valleys begin:

| Carriers | T (K) | Lightest | Middle | Heaviest | Conductivity mass | Density-of-states mass |
| --- | --- | --- | --- | --- | --- | --- |
| holes | 300 | 0.496 | over 30 | over 30 | 1.47 | 2.31 |
| holes | 600 | 0.699 | 27.2 | over 30 | 2.04 | 1.86 |
| holes | 900 | 0.980 | 26.6 | over 30 | 2.82 | 1.75 |
| electrons | 300 | 0.408 | 0.749 | 0.841 | 0.603 | 0.350 |
| electrons | 600 | 1.11 | 2.78 | 3.08 | 1.90 | 0.805 |
| electrons | 900 | 1.71 | 5.18 | 6.33 | 3.21 | 1.17 |

### The undoped crystal

A band holds carriers as N = 2(m kT/2πħ²)^(3/2) levels at its edge would, with m the density-of-states mass above. Heat then excites nᵢ = √(N_c N_v) exp(−E_g/2kT) of each kind. The gap is 2.582 eV, as these bands have it, and is kept at its value for atoms at rest.

| T (K) | N_c (per cm³) | N_v (per cm³) | E_g/2kT | nᵢ (per cm³) | Fermi level above the valence top (eV) |
| --- | --- | --- | --- | --- | --- |
| 300 | 5.19×10¹⁸ | 8.83×10¹⁹ | 49.93 | 0.00442 | 1.327 |
| 600 | 5.13×10¹⁹ | 1.80×10²⁰ | 24.97 | 1.38×10⁹ | 1.323 |
| 900 | 1.65×10²⁰ | 3.02×10²⁰ | 16.64 | 1.32×10¹³ | 1.314 |

### The Hall effect

With one kind of carrier alone, a Hall measurement gives n/r in place of the carriers' density n. With one time between collisions, the factor r is 1 for a single parabolic band, and departs from it where bands are warped or where light and heavy carriers conduct together. The sums were taken on a mesh of 125×49×33. For each carrier, S is the sum of v²(−∂f/∂E) along an axis, in 1/mₑ, and A is that of the slopes times the band's curvature in the plane of two axes, in 1/mₑ². For a field along axis 3, r₃ = A₁₂/(S₁S₂), and likewise for the others. None is given where the carriers would have to move along an axis with a mass over 3, since they would hop. A time that changes with energy would raise r. The fit and these sums took 8 s on 16 CPUs (AMD EPYC).

For electrons, axes 1, 2 and 3 lie along [−1 0 0], [0 −1 1] and (0.07, 0.92, 0.37).

| T (K) | Per cm³ | S₁ | S₂ | S₃ | A₂₃ | A₁₃ | A₁₂ | r₁ | r₂ | r₃ |
| --- | --- | --- | --- | --- | --- | --- | --- | --- | --- | --- |
| 300 | 10¹⁷ | 2.451 | 1.335 | 1.190 | 2.326 | 4.114 | 4.702 | 1.46 | 1.41 | 1.44 |
| 300 | 10¹⁹ | 2.069 | 1.054 | 0.9548 | 1.769 | 3.281 | 3.741 | 1.76 | 1.66 | 1.72 |
| 300 | 10²⁰ | 1.023 | 0.4113 | 0.4117 | 0.6062 | 1.254 | 1.416 | 3.59 | 2.98 | 3.36 |
| 600 | 10¹⁷ | 0.8976 | 0.3458 | 0.3392 | 0.5258 | 1.040 | 1.166 | 4.49 | 3.42 | 3.76 |
| 600 | 10¹⁹ | 0.8694 | 0.3279 | 0.3238 | 0.4933 | 0.9845 | 1.102 | 4.66 | 3.50 | 3.87 |
| 600 | 10²⁰ | 0.7180 | 0.2351 | 0.2429 | 0.3293 | 0.6925 | 0.7664 | 5.80 | 3.97 | 4.54 |
| 900 | 10¹⁷ | 0.5839 | 0.1708 | 0.1810 | 0.2300 | 0.4864 | 0.5324 | 7.51 | 4.61 | 5.34 |
| 900 | 10¹⁹ | 0.5786 | 0.1676 | 0.1783 | 0.2246 | 0.4766 | 0.5211 | 7.59 | 4.63 | 5.37 |
| 900 | 10²⁰ | 0.5399 | 0.1452 | 0.1581 | 0.1862 | 0.4055 | 0.4395 | 8.22 | 4.76 | 5.61 |

### Limits

A mass's error bar is its largest change when a tenth of the k-points is left out of the fit. That covers the sampling alone, and not the functional or the model. Along [−1 2 0] and [0 −1 2] the holes' mass is over 3, so their motion that way would be by hopping, and band transport's values along it aren't to be believed. Spin–orbit coupling is left out of S57, though heavy elements make up much of a band edge in the run that relaxed the cell, so that side's mass is uncertain. Any open shell's filling is the one in which the run settled, and wasn't compared with others. No Boltzmann mobility is given. Moments that heat has disordered would scatter the carriers and change their bands, which this calculation leaves out. Whether the crystal can be doped is a question for its defects.

## Thermoelectric transport in K5Mn5Se3Br9 (S57)

The bands are VASP's, in r²SCAN, with a Hubbard U where the polymorph has one.

The values are those of state S57, which stands for the polymorph. The bands, and any rates of scattering, are those of the calculation of the carriers.

### From the bands alone

The Seebeck coefficient S is the mean entropy that a carrier takes with it, over its charge. It depends on how the time between collisions changes with energy, and not on its size, so with few carriers, all of one kind, the bands nearly settle it. Rigid bands are filled to each doping. Two simple models show how much it hangs on the scattering: one time for all carriers, and a rate in proportion to the density of states, as sound waves give. σ/τ is the conductivity for each second of that one time. A mean S is tr(σS)/tr σ, in which each direction counts by its conductivity, so off-diagonal terms can put it outside the three entries shown. The second model's rate can turn the sign of S, which is that model's doing and no prediction. Where heat excites about as many carriers as the doping gives, electrons and holes cancel in S, which then hangs on the gap and on the ratio of their times.

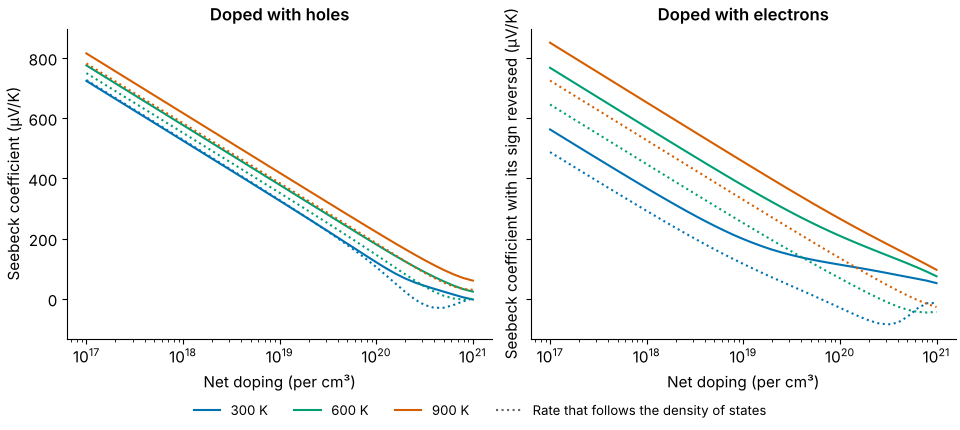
The Seebeck coefficient of K5Mn5Se3Br9 (S57) from its bands alone, for grains side by side. Solid lines give every carrier the same time between collisions, and dotted ones a rate of scattering in proportion to the density of states.

With holes, BoltzTraP2's sums give the following, with S in μV/K:

| T (K) | Net doping per cm³ | Fermi level into the band (eV) | S xx | S yy | S zz | Mean S | Mean S in the second model | σ/τ (S/(m s)) |
| --- | --- | --- | --- | --- | --- | --- | --- | --- |
| 300 | 10¹⁷ | −0.175 | +723 | +838 | +905 | +724 | +727 | 1.91×10¹⁵ |
| 300 | 3×10¹⁷ | −0.147 | +628 | +743 | +811 | +629 | +632 | 5.74×10¹⁵ |
| 300 | 10¹⁸ | −0.116 | +524 | +640 | +707 | +525 | +528 | 1.91×10¹⁶ |
| 300 | 3×10¹⁸ | −0.087 | +429 | +546 | +613 | +430 | +433 | 5.73×10¹⁶ |
| 300 | 10¹⁹ | −0.055 | +325 | +444 | +513 | +326 | +328 | 1.90×10¹⁷ |
| 300 | 3×10¹⁹ | −0.023 | +228 | +356 | +424 | +229 | +228 | 5.62×10¹⁷ |
| 300 | 10²⁰ | +0.023 | +119 | +267 | +319 | +121 | +105 | 1.75×10¹⁸ |
| 300 | 3×10²⁰ | +0.092 | +41 | +138 | +153 | +46 | −17 | 3.76×10¹⁸ |
| 300 | 10²¹ | +0.210 | 0 | −24 | −44 | −2 | +1 | 4.95×10¹⁸ |
| 600 | 10¹⁷ | −0.388 | +773 | +871 | +886 | +775 | +750 | 1.38×10¹⁵ |
| 600 | 3×10¹⁷ | −0.331 | +678 | +777 | +792 | +681 | +655 | 4.15×10¹⁵ |
| 600 | 10¹⁸ | −0.268 | +574 | +673 | +688 | +577 | +551 | 1.38×10¹⁶ |
| 600 | 3×10¹⁸ | −0.211 | +479 | +578 | +593 | +482 | +456 | 4.14×10¹⁶ |
| 600 | 10¹⁹ | −0.148 | +376 | +474 | +488 | +379 | +352 | 1.37×10¹⁷ |
| 600 | 3×10¹⁹ | −0.088 | +281 | +377 | +390 | +284 | +255 | 4.02×10¹⁷ |
| 600 | 10²⁰ | −0.016 | +177 | +266 | +275 | +181 | +146 | 1.23×10¹⁸ |
| 600 | 3×10²⁰ | +0.066 | +89 | +150 | +151 | +93 | +45 | 2.89×10¹⁸ |
| 600 | 10²¹ | +0.206 | +26 | +2 | −26 | +24 | 0 | 4.72×10¹⁸ |
| 900 | 10¹⁷ | −0.621 | +813 | +867 | +868 | +815 | +782 | 9.99×10¹⁴ |
| 900 | 3×10¹⁷ | −0.536 | +718 | +773 | +773 | +721 | +687 | 3.00×10¹⁵ |
| 900 | 10¹⁸ | −0.443 | +615 | +669 | +669 | +617 | +583 | 9.99×10¹⁵ |
| 900 | 3×10¹⁸ | −0.357 | +520 | +574 | +575 | +522 | +489 | 2.99×10¹⁶ |
| 900 | 10¹⁹ | −0.263 | +416 | +470 | +470 | +419 | +385 | 9.90×10¹⁶ |
| 900 | 3×10¹⁹ | −0.176 | +322 | +374 | +374 | +324 | +290 | 2.92×10¹⁷ |
| 900 | 10²⁰ | −0.075 | +220 | +266 | +264 | +222 | +185 | 9.10×10¹⁷ |
| 900 | 3×10²⁰ | +0.031 | +131 | +159 | +153 | +133 | +91 | 2.27×10¹⁸ |
| 900 | 10²¹ | +0.194 | +63 | +27 | +6 | +60 | +30 | 4.52×10¹⁸ |

With four different tenths of the k-points left out of the fit, the mean S at 300 K and 10¹⁹ holes per cm³ is +325.8, +325.8, +325.9 and +325.9.

With electrons, BoltzTraP2's sums give the following, with S in μV/K:

| T (K) | Net doping per cm³ | Fermi level into the band (eV) | S xx | S yy | S zz | Mean S | Mean S in the second model | σ/τ (S/(m s)) |
| --- | --- | --- | --- | --- | --- | --- | --- | --- |
| 300 | 10¹⁷ | −0.102 | −574 | −557 | −547 | −563 | −487 | 4.67×10¹⁵ |
| 300 | 3×10¹⁷ | −0.073 | −480 | −463 | −453 | −469 | −394 | 1.40×10¹⁶ |
| 300 | 10¹⁸ | −0.041 | −379 | −362 | −351 | −368 | −292 | 4.58×10¹⁶ |
| 300 | 3×10¹⁸ | −0.011 | −292 | −275 | −263 | −280 | −204 | 1.32×10¹⁷ |
| 300 | 10¹⁹ | +0.025 | −211 | −193 | −179 | −199 | −116 | 3.82×10¹⁷ |
| 300 | 3×10¹⁹ | +0.062 | −161 | −142 | −123 | −147 | −46 | 8.58×10¹⁷ |
| 300 | 10²⁰ | +0.102 | −129 | −105 | −83 | −113 | +30 | 1.73×10¹⁸ |
| 300 | 3×10²⁰ | +0.145 | −103 | −68 | −54 | −86 | +85 | 3.11×10¹⁸ |
| 300 | 10²¹ | +0.230 | −64 | −29 | −12 | −52 | +14 | 6.95×10¹⁸ |
| 600 | 10¹⁷ | −0.323 | −790 | −750 | −727 | −768 | −646 | 1.49×10¹⁵ |
| 600 | 3×10¹⁷ | −0.266 | −695 | −655 | −633 | −673 | −551 | 4.46×10¹⁵ |
| 600 | 10¹⁸ | −0.203 | −592 | −552 | −529 | −570 | −448 | 1.48×10¹⁶ |
| 600 | 3×10¹⁸ | −0.146 | −498 | −458 | −436 | −476 | −353 | 4.41×10¹⁶ |
| 600 | 10¹⁹ | −0.083 | −398 | −358 | −335 | −376 | −252 | 1.43×10¹⁷ |
| 600 | 3×10¹⁹ | −0.025 | −312 | −272 | −249 | −291 | −162 | 4.00×10¹⁷ |
| 600 | 10²⁰ | +0.043 | −230 | −189 | −165 | −209 | −68 | 1.12×10¹⁸ |
| 600 | 3×10²⁰ | +0.112 | −165 | −123 | −101 | −146 | +10 | 2.60×10¹⁸ |
| 600 | 10²¹ | +0.216 | −86 | −59 | −32 | −75 | +44 | 6.11×10¹⁸ |
| 900 | 10¹⁷ | −0.574 | −869 | −833 | −806 | −851 | −725 | 8.79×10¹⁴ |
| 900 | 3×10¹⁷ | −0.489 | −774 | −739 | −711 | −756 | −631 | 2.64×10¹⁵ |
| 900 | 10¹⁸ | −0.396 | −671 | −635 | −607 | −653 | −527 | 8.78×10¹⁵ |
| 900 | 3×10¹⁸ | −0.311 | −576 | −541 | −513 | −558 | −432 | 2.63×10¹⁶ |
| 900 | 10¹⁹ | −0.217 | −473 | −438 | −410 | −455 | −329 | 8.68×10¹⁶ |
| 900 | 3×10¹⁹ | −0.130 | −381 | −346 | −318 | −363 | −235 | 2.55×10¹⁷ |
| 900 | 10²⁰ | −0.033 | −283 | −249 | −220 | −266 | −135 | 7.92×10¹⁷ |
| 900 | 3×10²⁰ | +0.062 | −198 | −168 | −138 | −184 | −48 | 2.06×10¹⁸ |
| 900 | 10²¹ | +0.191 | −105 | −91 | −52 | −96 | +27 | 5.11×10¹⁸ |

With four different tenths of the k-points left out of the fit, the mean S at 300 K and 10¹⁹ electrons per cm³ is −200.7, −197.7, −198.6 and −198.7.

### Limits

The error bar on a Seebeck coefficient from the bands alone is its largest change when a tenth of the k-points is left out of the fit. That covers the sampling alone, and not the functional or the model. Along [−1 2 0] and [0 −1 2] the holes' mass is over 3, so their motion that way would be by hopping, and band transport's values along it aren't to be believed. Spin–orbit coupling is left out of S57, though heavy elements make up much of a band edge in the run that relaxed the cell, so that side's mass is uncertain. U − J is 1.6 eV on Mn d, as fixed by matching HSE06's moment in this compound. The moments were started opposed, as in the lowest of the calculated orders that fit this cell, and the cell ended with 5.0 μB. That state is kept at every temperature. That parts the two spins' edges by 78 meV for holes and 193 meV for electrons. Once heat disorders the moments both spins would count alike, which can double a band's effective density of states and add up to (k/e) ln 2 to the size of its Seebeck coefficient. Any open shell's filling is the one in which the run settled, and wasn't compared with others. No power factor is given. Moments that heat has disordered would scatter the carriers and change their bands, which this calculation leaves out. The bands are taken as rigid, and as they are at 0 K. Whether the crystal can be doped so far, or survives these temperatures, isn't decided here.
